# Simulated properties of Rb3Li2Tl2Ag2Sb9O27, polymorph S10

The nominal charges in Rb3Li2Tl2Ag2Sb9O27 are Rb +1, Li +1, Tl +1, Ag +1, Sb +5 and O -2. A structure search gave the polymorphs and their orderings their names. “The learned potential” is the interatomic potential of that search. These logs supplement a report on the compound, whose other calculations supply the inputs that aren't derived here.

S10, an ordered state, as relaxed in r²SCAN+rVV10 with no U, in fractional coordinates:
P1; a 8.401, b 9.074, c 9.555, α 87.6, β 81.5, γ 65.6
Rb 0.479 0.318 0.009
Rb 0.226 0.142 0.299
Rb 0.490 0.715 0.016
Li 0.008 0.984 0.245
Li 0.614 0.463 0.620
Tl 0.790 0.082 0.685
Tl 0.142 0.568 0.304
Ag 0.924 0.362 0.651
Ag 0.859 0.722 0.672
Sb 0.986 0.180 0.989
Sb 0.691 0.275 0.349
Sb 0.304 0.409 0.658
Sb 0.975 0.514 0.987
Sb 0.689 0.610 0.353
Sb 0.299 0.749 0.656
Sb 0.978 0.845 0.988
Sb 0.693 0.939 0.355
Sb 0.324 0.067 0.665
O 0.837 0.050 0.417
O 0.223 0.954 0.549
O 0.893 0.204 0.195
O 0.538 0.328 0.533
O 0.822 0.076 0.960
O 0.208 0.618 0.554
O 0.138 0.289 0.029
O 0.565 0.157 0.275
O 0.402 0.206 0.768
O 0.816 0.391 0.442
O 0.227 0.273 0.550
O 0.881 0.544 0.192
O 0.404 0.534 0.759
O 0.819 0.406 0.947
O 0.531 0.657 0.533
O 0.138 0.616 0.021
O 0.569 0.491 0.269
O 0.069 0.826 0.783
O 0.826 0.717 0.436
O 0.068 0.488 0.779
O 0.893 0.862 0.196
O 0.401 0.862 0.768
O 0.818 0.743 0.943
O 0.555 0.992 0.543
O 0.134 0.950 0.044
O 0.562 0.830 0.278
O 0.085 0.148 0.787
Rb has 6 or 8 O at 2.72–3.33 Å (uncounted ones from 3.33); Li has 4 O at 1.83–2.13 Å; Tl has 5 or 6 O at 2.54–2.97 Å; Ag has 4 or 5 O at 2.28–2.75 Å (uncounted ones from 2.83); Sb has 6 O at 1.95–2.06 Å.
By those neighbours, the Rb polyhedra share corners and edges with one another and form chains; no two Li share an anion; no two Tl share an anion; the Ag polyhedra share corners with one another and form isolated groups; the Sb polyhedra share corners and edges with one another and form sheets. All the bonds between cations and anions together form a three-dimensional network.

A calculation below may use another cell or other axes, or relax the structure again.

## Charges and bonding of Rb3Li2Tl2Ag2Sb9O27 in polymorph S10

It is one ordered structure, in space group P1.

Bader's analysis divides space at the surfaces across which the electron density has no gradient, so that each nucleus has a basin. The basins were found in the density of all electrons, rebuilt from the projector-augmented waves, with the weights of Yu and Trinkle in critic2. The smooth valence density was then added up in them, since a grid can't resolve the cusps at the nuclei.

The cell has 45 atoms, and these vectors in Å, which fix the axes x, y and z and all fractional coordinates: a₁ = (8.4007, 0.0242, -0.0130); a₂ = (3.7250, 8.2738, 0.0048); a₃ = (1.4305, -0.2061, 9.4454). The density is that of r²SCAN+rVV10 in VASP at 600 eV, on a 3×2×2 mesh of k-points, and is tabulated on a grid of 144×160×160 points.

```
       N       E                     dE             d eps       ncg     rms          rms(c)
DAV:   1    -0.650048813646E+03   -0.65005E+03   -0.86144E+00  7240   0.345E+01    0.150E+01
DAV:   2    -0.649998534487E+03    0.50279E-01   -0.10385E+00  7488   0.170E+01    0.111E+01
DAV:   3    -0.650061020081E+03   -0.62486E-01   -0.86887E-01  7488   0.115E+01    0.507E+00
DAV:   4    -0.649996871356E+03    0.64149E-01   -0.29457E-01  7544   0.819E+00    0.176E+00
DAV:   5    -0.650002235168E+03   -0.53638E-02   -0.56574E-02  7680   0.178E+00    0.101E+00
DAV:   6    -0.650002908208E+03   -0.67304E-03   -0.20247E-02  7632   0.136E+00    0.489E-01
DAV:   7    -0.650003430108E+03   -0.52190E-03   -0.84861E-03  7680   0.781E-01    0.114E+00
DAV:   8    -0.650003856503E+03   -0.42640E-03   -0.42635E-03  7680   0.491E-01    0.144E+00
DAV:   9    -0.650004140440E+03   -0.28394E-03   -0.28017E-03  7680   0.393E-01    0.166E+00
DAV:  10    -0.650004607841E+03   -0.46740E-03   -0.22819E-03  7680   0.435E-01    0.198E+00
DAV:  11    -0.650004947049E+03   -0.33921E-03   -0.13487E-03  7632   0.254E-01    0.229E+00
DAV:  12    -0.650005089412E+03   -0.14236E-03   -0.73414E-04  7664   0.210E-01    0.247E+00
DAV:  13    -0.650004697819E+03    0.39159E-03   -0.73283E-04  7608   0.277E-01    0.227E+00
DAV:  14    -0.650005019852E+03   -0.32203E-03   -0.48390E-04  7032   0.228E-01    0.266E+00
DAV:  15    -0.650005096012E+03   -0.76160E-04   -0.21673E-04  5208   0.998E-02    0.277E+00
DAV:  16    -0.650004567801E+03    0.52821E-03   -0.76981E-04  6936   0.344E-01    0.220E+00
DAV:  17    -0.650004464971E+03    0.10283E-03   -0.54885E-04  6896   0.187E-01    0.160E+00
DAV:  18    -0.650004452477E+03    0.12494E-04   -0.19609E-04  5912   0.120E-01    0.786E-01
DAV:  19    -0.650004449632E+03    0.28453E-05   -0.14125E-04  4944   0.120E-01    0.395E-01
DAV:  20    -0.650004461361E+03   -0.11730E-04   -0.83874E-05  3384   0.754E-02
   1 F= -.65000446E+03 E0= -.65000446E+03  d E =-.354406E-93
```

This is critic2's table, with the atoms in order of atomic number. Volumes are in bohr³, each of 0.14818 Å³. The last column has the valence electrons in each basin, and the columns cp, ncp and mult, which label the sites, aren't used. Nor are Pop and Lap, the sums of the whole density and its Laplacian, which the cusps spoil.

```
* Integrated atomic properties
# Integrable properties 1 to 4
# Id   cp   ncp   Name  Z   mult     Volume            Pop             Lap          electrons
  1    1    1      Li   3   --   2.29837028E+01  2.11083594E+00 -1.39088829E-01  2.11083397E+00
  2    2    2      Li   3   --   1.96558437E+01  2.12431985E+00 -1.32916886E+00  2.12450156E+00
  3    3    3      O    8   --   9.87110297E+01  9.28293092E+00 -7.59939619E-01  7.29499870E+00
  4    4    4      O    8   --   1.13802836E+02  9.26656478E+00 -3.61146192E-01  7.25325090E+00
  5    5    5      O    8   --   8.77595069E+01  9.32298879E+00  3.52642839E-01  7.33091482E+00
  6    6    6      O    8   --   8.60992628E+01  9.31506412E+00  9.41660029E-01  7.33170421E+00
  7    7    7      O    8   --   9.86902857E+01  9.23655263E+00 -6.88987304E-01  7.25694175E+00
  8    8    8      O    8   --   9.79515673E+01  9.24331691E+00  5.06833415E-01  7.24284284E+00
  9    9    9      O    8   --   1.04480960E+02  9.26258079E+00 -3.97450189E+00  7.25869852E+00
  10   10   10     O    8   --   1.07635618E+02  9.27380554E+00  7.59948745E-01  7.26987329E+00
  11   11   11     O    8   --   1.05100471E+02  9.30722267E+00  4.49940217E-01  7.24653617E+00
  12   12   12     O    8   --   9.10109429E+01  9.24647689E+00 -1.94307563E-01  7.26517997E+00
  13   13   13     O    8   --   9.01284475E+01  9.26544410E+00  5.82733291E-01  7.26150737E+00
  14   14   14     O    8   --   8.89186378E+01  9.29622129E+00 -6.00190302E-01  7.27980398E+00
  15   15   15     O    8   --   1.04515749E+02  9.28659936E+00 -5.12570274E-02  7.30755293E+00
  16   16   16     O    8   --   1.05119513E+02  9.25668990E+00 -5.45358179E-01  7.25930790E+00
  17   17   17     O    8   --   9.32809155E+01  9.32413755E+00 -1.44908768E+01  7.33244776E+00
  18   18   18     O    8   --   9.48135607E+01  9.24499896E+00 -9.39144978E-01  7.25770780E+00
  19   19   19     O    8   --   1.09389707E+02  9.26347091E+00  9.52650182E-01  7.25525037E+00
  20   20   20     O    8   --   8.47801681E+01  9.27634702E+00  1.15255276E+01  7.25850373E+00
  21   21   21     O    8   --   8.42662270E+01  9.23243987E+00 -1.02280162E-01  7.23026173E+00
  22   22   22     O    8   --   7.92270827E+01  9.25970943E+00 -9.28699122E-02  7.25266850E+00
  23   23   23     O    8   --   9.03024069E+01  9.31602646E+00 -4.62070257E-01  7.32762376E+00
  24   24   24     O    8   --   1.09392299E+02  9.25101892E+00 -4.16631974E+00  7.24533376E+00
  25   25   25     O    8   --   1.08402208E+02  9.27122922E+00 -3.94800168E+00  7.24044893E+00
  26   26   26     O    8   --   9.00348468E+01  9.30070404E+00  1.67438553E-01  7.27484451E+00
  27   27   27     O    8   --   1.12258823E+02  9.33526317E+00 -1.53271616E+00  7.31429637E+00
  28   28   28     O    8   --   1.18815080E+02  9.24653636E+00  1.12393752E+00  7.25770775E+00
  29   29   29     O    8   --   8.22193025E+01  9.27900481E+00  4.86420692E-01  7.25105031E+00
  30   30   30     Rb   37  --   1.72879927E+02  3.58296454E+01 -1.45388873E+00  8.11835008E+00
  31   31   31     Rb   37  --   1.74018630E+02  3.50771073E+01  5.42294130E-01  8.13103969E+00
  32   32   32     Rb   37  --   1.81573438E+02  3.46396485E+01  5.90820253E+00  8.11254180E+00
  33   33   33     Ag   47  --   1.35899264E+02  5.64021412E+01  4.41682991E+00  1.84021403E+01
  34   34   34     Ag   47  --   1.39944162E+02  4.46894802E+01  1.19262100E+01  1.83261081E+01
  35   35   35     Sb   51  --   6.29034723E+01  4.74496985E+01  2.92474819E+00  1.19893955E+01
  36   36   36     Sb   51  --   6.28625334E+01  4.64601218E+01 -7.47733752E-02  1.19848114E+01
  37   37   37     Sb   51  --   6.26210134E+01  4.66556318E+01  1.35259655E-01  1.19940930E+01
  38   38   38     Sb   51  --   6.23760309E+01  4.65935034E+01  5.59173590E-01  1.19951453E+01
  39   39   39     Sb   51  --   6.23981587E+01  4.62795506E+01  2.75221782E-01  1.19774391E+01
  40   40   40     Sb   51  --   6.35355820E+01  8.51503618E+01 -9.11807891E-01  1.19826259E+01
  41   41   41     Sb   51  --   6.35006794E+01  5.19772414E+01  3.85048835E+00  1.19907227E+01
  42   42   42     Sb   51  --   6.27355540E+01  5.17901095E+01 -1.10187801E+00  1.19859221E+01
  43   43   43     Sb   51  --   6.32831608E+01  4.63046221E+01 -7.61092934E-01  1.19854670E+01
  44   44   44     Tl   81  --   1.72775263E+02  7.77491244E+01 -8.67272286E+00  1.42165784E+01
  45   45   45     Tl   81  --   2.02739094E+02  7.66828866E+01 -1.03377201E+00  1.42150267E+01
------------------------------------------------------------------------------------------------
  Sum                            4.42579296E+03  1.08442938E+03 -3.14348547E-11  3.98000001E+02
```

critic2 took 14.8 s, reading the grids included, with 16 threads (AMD EPYC).

The basins hold 398.000 of the cell's 398 valence electrons, and fill 655.84 of its 655.83 Å³. An atom's charge is the valence count that the calculation gives it, less the electrons N in its basin. Its radius is that of a sphere of the basin's volume.

| Site | Atoms | Fractional position | Valence | N | Charge (e) | Volume (Å³) | Radius (Å) |
| --- | --- | --- | --- | --- | --- | --- | --- |
| Rb1 | 1 | 0.479 0.318 0.009 | 9 | 8.118 | +0.882 | 25.62 | 1.83 |
| Rb2 | 1 | 0.226 0.142 0.299 | 9 | 8.131 | +0.869 | 25.79 | 1.83 |
| Rb3 | 1 | 0.490 0.715 0.016 | 9 | 8.113 | +0.887 | 26.91 | 1.86 |
| Li1 | 1 | 0.008 0.984 0.245 | 3 | 2.111 | +0.889 | 3.41 | 0.93 |
| Li2 | 1 | 0.614 0.463 0.620 | 3 | 2.124 | +0.876 | 2.91 | 0.89 |
| Tl1 | 1 | 0.790 0.082 0.685 | 15 | 14.217 | +0.783 | 25.60 | 1.83 |
| Tl2 | 1 | 0.142 0.568 0.304 | 15 | 14.215 | +0.785 | 30.04 | 1.93 |
| Ag1 | 1 | 0.924 0.362 0.651 | 19 | 18.402 | +0.598 | 20.14 | 1.69 |
| Ag2 | 1 | 0.859 0.722 0.672 | 19 | 18.326 | +0.674 | 20.74 | 1.70 |
| Sb1 | 1 | 0.986 0.180 0.989 | 15 | 11.989 | +3.011 | 9.32 | 1.31 |
| Sb2 | 1 | 0.691 0.275 0.349 | 15 | 11.985 | +3.015 | 9.32 | 1.31 |
| Sb3 | 1 | 0.304 0.409 0.658 | 15 | 11.994 | +3.006 | 9.28 | 1.30 |
| Sb4 | 1 | 0.975 0.514 0.987 | 15 | 11.995 | +3.005 | 9.24 | 1.30 |
| Sb5 | 1 | 0.689 0.610 0.353 | 15 | 11.977 | +3.023 | 9.25 | 1.30 |
| Sb6 | 1 | 0.299 0.749 0.656 | 15 | 11.983 | +3.017 | 9.42 | 1.31 |
| Sb7 | 1 | 0.978 0.845 0.988 | 15 | 11.991 | +3.009 | 9.41 | 1.31 |
| Sb8 | 1 | 0.693 0.939 0.355 | 15 | 11.986 | +3.014 | 9.30 | 1.30 |
| Sb9 | 1 | 0.324 0.067 0.665 | 15 | 11.986 | +3.014 | 9.38 | 1.31 |
| O1 | 1 | 0.837 0.050 0.417 | 6 | 7.295 | -1.295 | 14.63 | 1.52 |
| O2 | 1 | 0.223 0.954 0.549 | 6 | 7.253 | -1.253 | 16.86 | 1.59 |
| O3 | 1 | 0.893 0.204 0.195 | 6 | 7.331 | -1.331 | 13.00 | 1.46 |
| O4 | 1 | 0.538 0.328 0.533 | 6 | 7.332 | -1.332 | 12.76 | 1.45 |
| O5 | 1 | 0.822 0.076 0.960 | 6 | 7.257 | -1.257 | 14.62 | 1.52 |
| O6 | 1 | 0.208 0.618 0.554 | 6 | 7.243 | -1.243 | 14.51 | 1.51 |
| O7 | 1 | 0.138 0.289 0.029 | 6 | 7.259 | -1.259 | 15.48 | 1.55 |
| O8 | 1 | 0.565 0.157 0.275 | 6 | 7.270 | -1.270 | 15.95 | 1.56 |
| O9 | 1 | 0.402 0.206 0.768 | 6 | 7.247 | -1.247 | 15.57 | 1.55 |
| O10 | 1 | 0.816 0.391 0.442 | 6 | 7.265 | -1.265 | 13.49 | 1.48 |
| O11 | 1 | 0.227 0.273 0.550 | 6 | 7.261 | -1.261 | 13.36 | 1.47 |
| O12 | 1 | 0.881 0.544 0.192 | 6 | 7.280 | -1.280 | 13.18 | 1.47 |
| O13 | 1 | 0.404 0.534 0.759 | 6 | 7.308 | -1.308 | 15.49 | 1.55 |
| O14 | 1 | 0.819 0.406 0.947 | 6 | 7.259 | -1.259 | 15.58 | 1.55 |
| O15 | 1 | 0.531 0.657 0.533 | 6 | 7.332 | -1.332 | 13.82 | 1.49 |
| O16 | 1 | 0.138 0.616 0.021 | 6 | 7.258 | -1.258 | 14.05 | 1.50 |
| O17 | 1 | 0.569 0.491 0.269 | 6 | 7.255 | -1.255 | 16.21 | 1.57 |
| O18 | 1 | 0.069 0.826 0.783 | 6 | 7.258 | -1.258 | 12.56 | 1.44 |
| O19 | 1 | 0.826 0.717 0.436 | 6 | 7.230 | -1.230 | 12.49 | 1.44 |
| O20 | 1 | 0.068 0.488 0.779 | 6 | 7.253 | -1.253 | 11.74 | 1.41 |
| O21 | 1 | 0.893 0.862 0.196 | 6 | 7.328 | -1.328 | 13.38 | 1.47 |
| O22 | 1 | 0.401 0.862 0.768 | 6 | 7.245 | -1.245 | 16.21 | 1.57 |
| O23 | 1 | 0.818 0.743 0.943 | 6 | 7.240 | -1.240 | 16.06 | 1.57 |
| O24 | 1 | 0.555 0.992 0.543 | 6 | 7.275 | -1.275 | 13.34 | 1.47 |
| O25 | 1 | 0.134 0.950 0.044 | 6 | 7.314 | -1.314 | 16.64 | 1.58 |
| O26 | 1 | 0.562 0.830 0.278 | 6 | 7.258 | -1.258 | 17.61 | 1.61 |
| O27 | 1 | 0.085 0.148 0.787 | 6 | 7.251 | -1.251 | 12.18 | 1.43 |

For an error bar the charges were found again in r²SCAN with lighter settings: 500 eV, a 2×2×2 mesh, a grid of 120×128×144 points and no rVV10.

```
* Integrated atomic properties
# Integrable properties 1 to 4
# Id   cp   ncp   Name  Z   mult     Volume            Pop             Lap          electrons
  1    1    1      Li   3   --   2.31299193E+01  2.11187616E+00  8.63645256E-02  2.11064133E+00
  2    2    2      Li   3   --   1.96556590E+01  2.12391755E+00  1.28550891E-01  2.12402153E+00
  3    3    3      O    8   --   9.89122104E+01  9.27856124E+00  2.29390188E+00  7.29617166E+00
  4    4    4      O    8   --   1.13754049E+02  9.35346722E+00 -2.78731684E-01  7.25500251E+00
  5    5    5      O    8   --   8.80196060E+01  9.39796892E+00  1.97134096E-01  7.33534350E+00
  6    6    6      O    8   --   8.60550492E+01  9.31900569E+00 -7.53778341E-02  7.33331779E+00
  7    7    7      O    8   --   9.86098931E+01  9.23890963E+00 -4.15235798E-01  7.25637769E+00
  8    8    8      O    8   --   9.81532622E+01  9.33676999E+00  3.28299305E-01  7.24467588E+00
  9    9    9      O    8   --   1.04360089E+02  9.24816011E+00 -8.85800348E-01  7.25781993E+00
  10   10   10     O    8   --   1.07435574E+02  9.27125284E+00  1.18430237E-01  7.27039906E+00
  11   11   11     O    8   --   1.05142027E+02  9.21331097E+00 -1.17215388E-02  7.24903722E+00
  12   12   12     O    8   --   9.12029802E+01  9.28906482E+00 -1.50402456E-01  7.26717397E+00
  13   13   13     O    8   --   9.02847145E+01  9.29000738E+00 -7.67076301E-02  7.26421234E+00
  14   14   14     O    8   --   8.92214986E+01  9.24636191E+00 -1.03437458E+00  7.28434858E+00
  15   15   15     O    8   --   1.04644557E+02  9.27403988E+00  6.06672958E-03  7.30952041E+00
  16   16   16     O    8   --   1.05022889E+02  9.25886649E+00 -3.16965320E+00  7.25875175E+00
  17   17   17     O    8   --   9.30851017E+01  9.33463685E+00 -1.26373235E-01  7.33381836E+00
  18   18   18     O    8   --   9.46273181E+01  9.25219788E+00  3.28608119E+00  7.25620327E+00
  19   19   19     O    8   --   1.09517348E+02  9.28834346E+00  2.35413790E+00  7.25641330E+00
  20   20   20     O    8   --   8.47868747E+01  9.27747276E+00 -1.14872979E+00  7.26034620E+00
  21   21   21     O    8   --   8.43958345E+01  9.28128589E+00  5.48279273E-01  7.23225025E+00
  22   22   22     O    8   --   7.93245867E+01  9.23153281E+00  9.85661872E-01  7.25575479E+00
  23   23   23     O    8   --   9.03454271E+01  9.32032473E+00  2.25499864E-01  7.33150216E+00
  24   24   24     O    8   --   1.09584444E+02  9.22238763E+00  7.96988953E-01  7.24852812E+00
  25   25   25     O    8   --   1.08625663E+02  9.30223358E+00  1.25319157E+00  7.23965547E+00
  26   26   26     O    8   --   9.00114949E+01  9.26606105E+00  1.18250300E-01  7.27687049E+00
  27   27   27     O    8   --   1.11986638E+02  9.28865531E+00 -2.31390358E-01  7.31298610E+00
  28   28   28     O    8   --   1.18320429E+02  9.24608465E+00 -2.85329942E-01  7.25784154E+00
  29   29   29     O    8   --   8.23608946E+01  9.25692099E+00 -9.12518132E-01  7.25442922E+00
  30   30   30     Rb   37  --   1.73358468E+02  3.47752994E+01 -1.15153576E-01  8.11769883E+00
  31   31   31     Rb   37  --   1.74236006E+02  3.67947502E+01 -4.55292741E+00  8.13028272E+00
  32   32   32     Rb   37  --   1.82013182E+02  3.46683086E+01 -2.03012215E+00  8.11162354E+00
  33   33   33     Ag   47  --   1.35676539E+02  4.52126413E+01 -4.43331301E-01  1.83974517E+01
  34   34   34     Ag   47  --   1.39790638E+02  4.47274895E+01  1.53215612E+00  1.83244495E+01
  35   35   35     Sb   51  --   6.29251911E+01  4.62685672E+01  1.09430593E+00  1.19874799E+01
  36   36   36     Sb   51  --   6.27008608E+01  4.96799803E+01  2.81155897E+00  1.19817025E+01
  37   37   37     Sb   51  --   6.22092698E+01  4.61263883E+01 -2.92231330E-02  1.19885503E+01
  38   38   38     Sb   51  --   6.24272363E+01  4.79356056E+01  1.50792764E+00  1.19941599E+01
  39   39   39     Sb   51  --   6.23547667E+01  4.65719110E+01 -6.73136449E-01  1.19760264E+01
  40   40   40     Sb   51  --   6.30686713E+01  4.64337878E+01 -1.62352277E-01  1.19773030E+01
  41   41   41     Sb   51  --   6.35318603E+01  4.62885288E+01  2.89595578E-01  1.19885089E+01
  42   42   42     Sb   51  --   6.25470306E+01  4.71135468E+01 -1.53143286E+00  1.19828229E+01
  43   43   43     Sb   51  --   6.28224366E+01  4.61296439E+01 -3.06171199E-02  1.19799167E+01
  44   44   44     Tl   81  --   1.72623058E+02  7.42504097E+01 -1.30522189E+00  1.42147356E+01
  45   45   45     Tl   81  --   2.02931720E+02  8.04996240E+01 -2.86518130E-01  1.42138755E+01
------------------------------------------------------------------------------------------------
  Sum                            4.42579296E+03  1.02829616E+03 -1.76260673E-11  3.98000002E+02
```

critic2 took 8.5 s, reading the grids included, with 16 threads (AMD EPYC).

Then they were found with those settings in the hybrid HSE06.

```
       N       E                     dE             d eps       ncg     rms          rms(c)
DAV:   1    -0.314759199665E+03   -0.31476E+03   -0.57026E+00  6072   0.164E+01    0.471E+00
DAV:   2    -0.314852420572E+03   -0.93221E-01   -0.73215E-01  6872   0.695E+00    0.599E+00
DAV:   3    -0.314855423147E+03   -0.30026E-02   -0.10182E-01  6096   0.230E+00    0.491E+00
DAV:   4    -0.314856150917E+03   -0.72777E-03   -0.41174E-02  5280   0.141E+00    0.425E+00
DAV:   5    -0.314857186312E+03   -0.10354E-02   -0.18347E-02  4560   0.995E-01    0.329E+00
DAV:   6    -0.314857407896E+03   -0.22158E-03   -0.68051E-03  3432   0.717E-01    0.274E+00
DAV:   7    -0.314857406875E+03    0.10216E-05   -0.33818E-03  2496   0.597E-01    0.217E+00
DAV:   8    -0.314857421034E+03   -0.14159E-04   -0.23736E-03  2352   0.571E-01    0.181E+00
DAV:   9    -0.314857466984E+03   -0.45950E-04   -0.18748E-03  2352   0.500E-01    0.144E+00
DAV:  10    -0.314857524875E+03   -0.57890E-04   -0.14796E-03  2304   0.522E-01    0.119E+00
DAV:  11    -0.314857591618E+03   -0.66744E-04   -0.12233E-03  2304   0.463E-01    0.944E-01
DAV:  12    -0.314857650979E+03   -0.59361E-04   -0.93300E-04  2256   0.472E-01    0.762E-01
DAV:  13    -0.314857711855E+03   -0.60876E-04   -0.80374E-04  2256   0.441E-01    0.598E-01
DAV:  14    -0.314857757094E+03   -0.45239E-04   -0.55415E-04  2016   0.435E-01
   1 F= -.31485776E+03 E0= -.31485776E+03  d E =-.483219-117
```

```
* Integrated atomic properties
# Integrable properties 1 to 4
# Id   cp   ncp   Name  Z   mult     Volume            Pop             Lap          electrons
  1    1    1      Li   3   --   2.34198404E+01  2.11555474E+00  5.61539746E-02  2.11422302E+00
  2    2    2      Li   3   --   1.98716700E+01  2.12686360E+00  7.59033395E-02  2.12695470E+00
  3    3    3      O    8   --   9.91170557E+01  9.28795557E+00  2.23182017E+00  7.30528210E+00
  4    4    4      O    8   --   1.14053346E+02  9.36078535E+00 -2.80327336E-01  7.26229572E+00
  5    5    5      O    8   --   8.79935699E+01  9.40198380E+00  3.62059436E-01  7.33888797E+00
  6    6    6      O    8   --   8.61499752E+01  9.32580843E+00 -1.32059396E-02  7.33973953E+00
  7    7    7      O    8   --   9.87912829E+01  9.24879018E+00 -3.48573546E-01  7.26591340E+00
  8    8    8      O    8   --   9.85153784E+01  9.34769514E+00  3.64876197E-01  7.25542939E+00
  9    9    9      O    8   --   1.04379417E+02  9.25447386E+00 -8.28531113E-01  7.26371674E+00
  10   10   10     O    8   --   1.07465157E+02  9.27748101E+00 -2.21132704E-02  7.27626121E+00
  11   11   11     O    8   --   1.05414725E+02  9.22232704E+00 -8.67410017E-02  7.25782674E+00
  12   12   12     O    8   --   9.14196532E+01  9.29907913E+00 -2.37447679E-01  7.27691617E+00
  13   13   13     O    8   --   9.05181906E+01  9.29914691E+00 -8.55434380E-02  7.27304473E+00
  14   14   14     O    8   --   8.93723170E+01  9.25496995E+00 -7.05130104E-01  7.29245241E+00
  15   15   15     O    8   --   1.04891256E+02  9.28097074E+00 -2.46093355E-02  7.31638912E+00
  16   16   16     O    8   --   1.05445481E+02  9.26885993E+00 -3.20302155E+00  7.26857236E+00
  17   17   17     O    8   --   9.31956799E+01  9.33875599E+00  2.56820587E-01  7.33778912E+00
  18   18   18     O    8   --   9.48112455E+01  9.26192300E+00  3.51473436E+00  7.26550391E+00
  19   19   19     O    8   --   1.09670485E+02  9.29577098E+00  2.58451758E+00  7.26359369E+00
  20   20   20     O    8   --   8.50228327E+01  9.28745883E+00 -1.17621939E+00  7.27001006E+00
  21   21   21     O    8   --   8.47634310E+01  9.29473225E+00  4.64319194E-01  7.24535862E+00
  22   22   22     O    8   --   7.95503318E+01  9.24077759E+00  9.27947419E-01  7.26462571E+00
  23   23   23     O    8   --   9.03220289E+01  9.32678433E+00  2.22603333E-01  7.33746717E+00
  24   24   24     O    8   --   1.09868775E+02  9.22933877E+00  9.39096814E-01  7.25547672E+00
  25   25   25     O    8   --   1.08978232E+02  9.31267537E+00  1.21275483E+00  7.24992948E+00
  26   26   26     O    8   --   9.02417956E+01  9.27461776E+00  1.53015511E-01  7.28512311E+00
  27   27   27     O    8   --   1.11838816E+02  9.29445376E+00 -3.39073074E-01  7.31842909E+00
  28   28   28     O    8   --   1.18383644E+02  9.25166750E+00 -3.18181456E-01  7.26323906E+00
  29   29   29     O    8   --   8.25527964E+01  9.26654466E+00 -1.00565697E+00  7.26365564E+00
  30   30   30     Rb   37  --   1.73696389E+02  3.47731376E+01 -2.49705151E-01  8.11596579E+00
  31   31   31     Rb   37  --   1.74452811E+02  3.67912851E+01 -4.45655897E+00  8.12708217E+00
  32   32   32     Rb   37  --   1.82510348E+02  3.46654300E+01 -1.99746694E+00  8.10938715E+00
  33   33   33     Ag   47  --   1.34423872E+02  4.51965987E+01 -4.91484742E-01  1.83822942E+01
  34   34   34     Ag   47  --   1.38681248E+02  4.47118745E+01  1.19862420E+00  1.83097027E+01
  35   35   35     Sb   51  --   6.26024099E+01  4.62544339E+01  9.70230484E-01  1.19735535E+01
  36   36   36     Sb   51  --   6.23804646E+01  4.96657526E+01  2.92760161E+00  1.19675987E+01
  37   37   37     Sb   51  --   6.19063479E+01  4.61124951E+01 -3.61941856E-02  1.19749447E+01
  38   38   38     Sb   51  --   6.21354685E+01  4.79216907E+01  1.53646879E+00  1.19804348E+01
  39   39   39     Sb   51  --   6.20452689E+01  4.65583342E+01 -6.68637556E-01  1.19626469E+01
  40   40   40     Sb   51  --   6.27521458E+01  4.64208324E+01 -1.62437345E-01  1.19645050E+01
  41   41   41     Sb   51  --   6.31881563E+01  4.62740231E+01  3.56948407E-01  1.19742528E+01
  42   42   42     Sb   51  --   6.22274285E+01  4.70994411E+01 -1.45182780E+00  1.19690032E+01
  43   43   43     Sb   51  --   6.24996962E+01  4.61159809E+01 -1.15051876E-02  1.19665860E+01
  44   44   44     Tl   81  --   1.71780541E+02  7.42141389E+01 -1.23620234E+00  1.41799694E+01
  45   45   45     Tl   81  --   2.02491959E+02  8.04724745E+01 -9.20100807E-01  1.41879686E+01
------------------------------------------------------------------------------------------------
  Sum                            4.42579296E+03  1.02829617E+03 -1.24444899E-11  3.98000002E+02
```

The error bar is the root of the sum of the squares of the two changes in each element's mean. It covers the settings and the choice between these two functionals, and not the choice of how to divide space.

| Element | First run (e) | Lighter settings (e) | HSE06 (e) | ± |
| --- | --- | --- | --- | --- |
| Rb | +0.879 | +0.880 | +0.882 | 0.002 |
| Li | +0.882 | +0.883 | +0.879 | 0.003 |
| Tl | +0.784 | +0.786 | +0.816 | 0.030 |
| Ag | +0.636 | +0.639 | +0.654 | 0.015 |
| Sb | +3.013 | +3.016 | +3.030 | 0.014 |
| O | -1.272 | -1.274 | -1.282 | 0.008 |

Hirshfeld's rule divides space otherwise. It shares the density at each point among the atoms in proportion to their free, neutral densities, and usually gives smaller charges. Here it was applied to the smooth valence density of the first run.

```
* Integrated atomic properties
# Integrable properties 1 to 4
# Id   cp   ncp   Name  Z   mult     Volume            Pop             Lap          electrons
  1    1    1      Li   3   --   8.44991999E+01  2.85714426E+00  2.08509303E+00  2.82649809E+00
  2    2    2      Li   3   --   6.73629399E+01  2.90837518E+00  2.16586998E+00  2.87624718E+00
  3    3    3      O    8   --   5.85753855E+01  8.31540555E+00 -2.47438325E+00  6.32264958E+00
  4    4    4      O    8   --   6.69771104E+01  8.35347458E+00 -2.30598504E+00  6.33319229E+00
  5    5    5      O    8   --   5.51788417E+01  8.34798441E+00 -2.53026968E+00  6.35102200E+00
  6    6    6      O    8   --   5.38643727E+01  8.33626401E+00 -2.53207076E+00  6.34826449E+00
  7    7    7      O    8   --   6.05558205E+01  8.30729779E+00 -2.41898558E+00  6.32006316E+00
  8    8    8      O    8   --   5.96051769E+01  8.31771853E+00 -2.39269009E+00  6.30981716E+00
  9    9    9      O    8   --   6.36854858E+01  8.34266799E+00 -2.36135052E+00  6.33173793E+00
  10   10   10     O    8   --   6.46676269E+01  8.33994939E+00 -2.40046504E+00  6.32913998E+00
  11   11   11     O    8   --   6.32006797E+01  8.39400831E+00 -2.35848297E+00  6.32610612E+00
  12   12   12     O    8   --   5.68865400E+01  8.28951861E+00 -2.44929560E+00  6.30399826E+00
  13   13   13     O    8   --   5.78956280E+01  8.34019686E+00 -2.37878555E+00  6.32966477E+00
  14   14   14     O    8   --   5.57255814E+01  8.34912012E+00 -2.50958289E+00  6.32415223E+00
  15   15   15     O    8   --   6.24628430E+01  8.32422015E+00 -2.41761712E+00  6.34164761E+00
  16   16   16     O    8   --   6.42046577E+01  8.32744653E+00 -2.37766247E+00  6.32368865E+00
  17   17   17     O    8   --   5.65895698E+01  8.35505585E+00 -2.45453751E+00  6.35894883E+00
  18   18   18     O    8   --   6.01765989E+01  8.31269029E+00 -2.41850369E+00  6.31813153E+00
  19   19   19     O    8   --   6.60353039E+01  8.32914526E+00 -2.38705243E+00  6.31381526E+00
  20   20   20     O    8   --   5.41664394E+01  8.34305349E+00 -2.45361204E+00  6.31716550E+00
  21   21   21     O    8   --   5.41644745E+01  8.30339267E+00 -2.41640859E+00  6.29455090E+00
  22   22   22     O    8   --   5.12345390E+01  8.32390675E+00 -2.46525122E+00  6.31003209E+00
  23   23   23     O    8   --   5.47997650E+01  8.34269775E+00 -2.50936274E+00  6.35027380E+00
  24   24   24     O    8   --   6.58286554E+01  8.34386410E+00 -2.29568242E+00  6.33072402E+00
  25   25   25     O    8   --   6.43951518E+01  8.36009707E+00 -2.33359710E+00  6.32287909E+00
  26   26   26     O    8   --   5.65676992E+01  8.36061463E+00 -2.46658500E+00  6.32619180E+00
  27   27   27     O    8   --   6.34850848E+01  8.37049789E+00 -2.45220301E+00  6.34546172E+00
  28   28   28     O    8   --   6.80296483E+01  8.32009476E+00 -2.35619952E+00  6.32408001E+00
  29   29   29     O    8   --   5.30252562E+01  8.34790155E+00 -2.45783500E+00  6.31254664E+00
  30   30   30     Rb   37  --   2.27315191E+02  3.64152284E+01  2.07899751E+00  8.69631823E+00
  31   31   31     Rb   37  --   2.22361805E+02  3.56284474E+01  2.00715733E+00  8.67839481E+00
  32   32   32     Rb   37  --   2.42268159E+02  3.52218249E+01  2.08787378E+00  8.68915758E+00
  33   33   33     Ag   47  --   1.42460772E+02  5.66704659E+01  6.59298173E-01  1.86712397E+01
  34   34   34     Ag   47  --   1.55120251E+02  4.50136786E+01  8.48686587E-01  1.86476262E+01
  35   35   35     Sb   51  --   1.39063412E+02  4.97482111E+01  5.58409077E+00  1.43146083E+01
  36   36   36     Sb   51  --   1.38257461E+02  4.87438283E+01  5.51538584E+00  1.42972209E+01
  37   37   37     Sb   51  --   1.34095212E+02  4.89615217E+01  5.65194111E+00  1.43268753E+01
  38   38   38     Sb   51  --   1.35654748E+02  4.89088389E+01  5.67400211E+00  1.43339933E+01
  39   39   39     Sb   51  --   1.40690468E+02  4.85905260E+01  5.64769413E+00  1.43144716E+01
  40   40   40     Sb   51  --   1.44861871E+02  8.74495712E+01  5.50958837E+00  1.43082899E+01
  41   41   41     Sb   51  --   1.41109500E+02  5.42685266E+01  5.57318304E+00  1.43078696E+01
  42   42   42     Sb   51  --   1.39952459E+02  5.40914912E+01  5.59292191E+00  1.43137601E+01
  43   43   43     Sb   51  --   1.42877678E+02  4.86175385E+01  5.73482114E+00  1.43216162E+01
  44   44   44     Tl   81  --   1.96711049E+02  7.81654394E+01  1.56441858E+00  1.46438747E+01
  45   45   45     Tl   81  --   2.19146851E+02  7.70704332E+01  1.39343345E+00  1.46119943E+01
------------------------------------------------------------------------------------------------
  Sum                            4.42579296E+03  1.08442938E+03  1.35956357E-10  3.98000001E+02
```

critic2 took 33.3 s, reading the grids included, with 16 threads (AMD EPYC).

| Element | Valence | Mean N | Hirshfeld charge (e) | Bader charge (e) |
| --- | --- | --- | --- | --- |
| Rb | 9 | 8.688 | +0.312 | +0.879 |
| Li | 3 | 2.851 | +0.149 | +0.882 |
| Tl | 15 | 14.628 | +0.372 | +0.784 |
| Ag | 19 | 18.659 | +0.341 | +0.636 |
| Sb | 15 | 14.315 | +0.685 | +3.013 |
| O | 6 | 6.327 | -0.327 | -1.272 |

The nominal charges are oxidation states that were assumed with the composition, and not calculated, so they need not be this structure's. Against them the mean Bader charges are Rb +0.88 for +1 (88%), Li +0.88 for +1 (88%), Tl +0.78 for +1 (78%), Ag +0.64 for +1 (64%), Sb +3.01 for +5 (60%) and O -1.27 for -2 (64%).

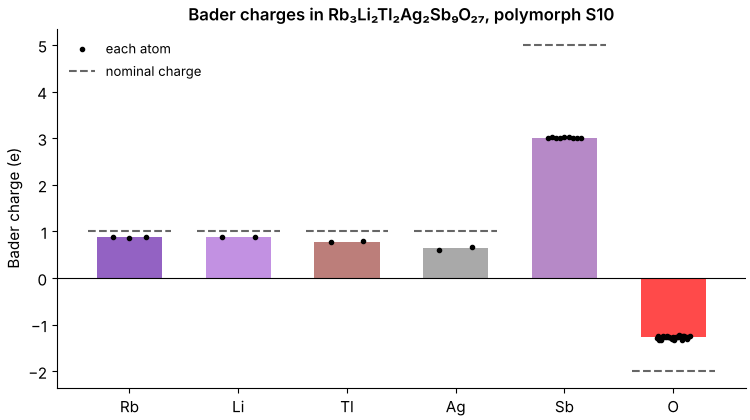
The Bader charge of each atom (dots) and each element's mean (bars), with the assumed nominal charges (dashed).

Neighbours are pairs with no third atom in the sphere that they span, and within 1.2 times either atom's nearest distance, with each distance scaled by the two covalent radii. A contact with under a fifth of the density of the densest one between the same elements is left out, as is one whose line dips twice. Along each pair's straight line the density of all electrons was interpolated, and its least value found. That lies close to the bond critical point of an unbent bond. It is low where closed shells touch, and higher where electrons are shared. Its place divides the distance into two radii.

| Pair | Distance (Å) | In the cell | Least density (e/Å³) | First radius (Å) | Second radius (Å) |
| --- | --- | --- | --- | --- | --- |
| Sb8–O24 | 1.950 | 1 | 0.881 | 0.99 | 0.96 |
| Sb5–O15 | 1.955 | 1 | 0.872 | 1.00 | 0.96 |
| Sb5–O12 | 1.965 | 1 | 0.850 | 1.02 | 0.94 |
| Sb9–O24 | 1.969 | 1 | 0.836 | 1.02 | 0.95 |
| Sb1–O27 | 1.970 | 1 | 0.855 | 1.00 | 0.97 |
| Sb2–O4 | 1.972 | 1 | 0.841 | 1.01 | 0.97 |
| Sb2–O3 | 1.972 | 1 | 0.838 | 1.03 | 0.95 |
| Sb9–O22 | 1.974 | 1 | 0.877 | 1.01 | 0.97 |
| Sb7–O18 | 1.978 | 1 | 0.834 | 1.01 | 0.97 |
| Sb4–O12 | 1.982 | 1 | 0.810 | 1.01 | 0.97 |
| Sb2–O17 | 1.983 | 1 | 0.857 | 1.01 | 0.97 |
| Sb6–O2 | 1.984 | 1 | 0.855 | 1.01 | 0.97 |
| Sb8–O26 | 1.986 | 1 | 0.852 | 1.01 | 0.97 |
| Sb6–O18 | 1.987 | 1 | 0.817 | 1.03 | 0.95 |
| Sb6–O15 | 1.987 | 1 | 0.801 | 1.03 | 0.95 |
| Sb3–O11 | 1.988 | 1 | 0.848 | 1.01 | 0.97 |
| Sb1–O3 | 1.991 | 1 | 0.804 | 1.02 | 0.98 |
| Sb7–O5 | 1.991 | 1 | 0.845 | 1.02 | 0.98 |
| Sb4–O7 | 1.993 | 1 | 0.840 | 1.02 | 0.98 |
| Sb2–O8 | 1.996 | 1 | 0.831 | 1.02 | 0.98 |
| Sb5–O26 | 1.998 | 1 | 0.828 | 1.02 | 0.98 |
| Sb9–O9 | 1.998 | 1 | 0.831 | 1.02 | 0.98 |
| Sb7–O16 | 1.999 | 1 | 0.827 | 1.02 | 0.98 |
| Sb1–O7 | 2.000 | 1 | 0.824 | 1.02 | 0.98 |
| Sb3–O4 | 2.000 | 1 | 0.784 | 1.02 | 0.98 |
| Sb6–O22 | 2.000 | 1 | 0.823 | 1.02 | 0.98 |
| Sb7–O21 | 2.000 | 1 | 0.793 | 1.02 | 0.98 |
| Sb3–O9 | 2.001 | 1 | 0.827 | 1.02 | 0.98 |
| Sb3–O20 | 2.001 | 1 | 0.794 | 1.02 | 0.98 |
| Sb8–O21 | 2.001 | 1 | 0.783 | 1.02 | 0.98 |
| Sb5–O17 | 2.004 | 1 | 0.817 | 1.02 | 0.98 |
| Sb6–O6 | 2.007 | 1 | 0.807 | 1.02 | 0.98 |
| Sb1–O5 | 2.008 | 1 | 0.803 | 1.02 | 0.98 |
| Sb8–O8 | 2.009 | 1 | 0.807 | 1.02 | 0.98 |
| Sb4–O16 | 2.010 | 1 | 0.803 | 1.03 | 0.98 |
| Sb3–O6 | 2.011 | 1 | 0.805 | 1.03 | 0.99 |
| Sb3–O13 | 2.013 | 1 | 0.806 | 1.03 | 0.99 |
| Sb4–O20 | 2.013 | 1 | 0.775 | 1.03 | 0.99 |
| Sb4–O14 | 2.014 | 1 | 0.800 | 1.03 | 0.99 |
| Sb9–O2 | 2.018 | 1 | 0.799 | 1.03 | 0.99 |
| Sb7–O23 | 2.019 | 1 | 0.791 | 1.03 | 0.99 |
| Sb1–O14 | 2.020 | 1 | 0.792 | 1.03 | 0.99 |
| Sb9–O27 | 2.020 | 1 | 0.762 | 1.03 | 0.99 |
| Sb4–O23 | 2.021 | 1 | 0.790 | 1.03 | 0.99 |
| Sb8–O1 | 2.023 | 1 | 0.785 | 1.03 | 0.99 |
| Sb1–O25 | 2.033 | 1 | 0.768 | 1.04 | 1.00 |
| Sb2–O1 | 2.034 | 1 | 0.767 | 1.04 | 1.00 |
| Sb8–O19 | 2.041 | 1 | 0.753 | 1.04 | 1.00 |
| Sb5–O19 | 2.042 | 1 | 0.752 | 1.04 | 1.00 |
| Sb5–O10 | 2.046 | 1 | 0.741 | 1.04 | 1.00 |
| Sb7–O25 | 2.047 | 1 | 0.746 | 1.04 | 1.00 |
| Sb9–O11 | 2.048 | 1 | 0.745 | 1.04 | 1.00 |
| Sb6–O13 | 2.055 | 1 | 0.731 | 1.05 | 1.01 |
| Sb2–O10 | 2.064 | 1 | 0.712 | 1.05 | 1.01 |
| Ag1–O10 | 2.275 | 1 | 0.388 | 1.18 | 1.09 |
| Ag2–O19 | 2.319 | 1 | 0.349 | 1.21 | 1.11 |
| Ag1–O27 | 2.326 | 1 | 0.353 | 1.21 | 1.12 |
| Ag1–O11 | 2.386 | 1 | 0.313 | 1.24 | 1.15 |
| Ag2–O20 | 2.434 | 1 | 0.278 | 1.27 | 1.17 |
| Ag1–O20 | 2.444 | 1 | 0.274 | 1.27 | 1.17 |
| Ag2–O23 | 2.566 | 1 | 0.212 | 1.33 | 1.23 |
| Ag2–O18 | 2.666 | 1 | 0.171 | 1.39 | 1.28 |
| Tl1–O1 | 2.544 | 1 | 0.264 | 1.35 | 1.20 |
| Li2–O15 | 1.829 | 1 | 0.285 | 0.70 | 1.13 |
| Li1–O21 | 1.851 | 1 | 0.270 | 0.70 | 1.15 |
| Li2–O4 | 1.865 | 1 | 0.260 | 0.71 | 1.16 |
| Li1–O3 | 1.903 | 1 | 0.235 | 0.70 | 1.20 |
| Li2–O13 | 1.931 | 1 | 0.220 | 0.71 | 1.22 |
| Li1–O1 | 1.949 | 1 | 0.206 | 0.72 | 1.23 |
| Li1–O25 | 2.022 | 1 | 0.175 | 0.75 | 1.27 |
| Li2–O10 | 2.131 | 1 | 0.135 | 0.79 | 1.34 |
| Tl1–Ag2 | 3.072 | 1 | 0.153 | 1.57 | 1.51 |
| Tl1–Ag1 | 3.164 | 1 | 0.139 | 1.61 | 1.55 |
| Ag1–Ag2 | 3.099 | 1 | 0.121 | 1.55 | 1.55 |
| Li2–Ag1 | 2.440 | 1 | 0.102 | 0.85 | 1.59 |
| Rb3–O22 | 2.721 | 1 | 0.145 | 1.44 | 1.28 |
| Rb2–O11 | 2.722 | 1 | 0.146 | 1.44 | 1.28 |
| Rb1–O5 | 2.797 | 1 | 0.124 | 1.48 | 1.31 |
| Rb1–O9 | 2.811 | 1 | 0.119 | 1.49 | 1.32 |
| Rb3–O25 | 2.845 | 1 | 0.114 | 1.51 | 1.34 |
| Rb3–O23 | 2.853 | 1 | 0.111 | 1.51 | 1.34 |
| Rb2–O8 | 2.882 | 1 | 0.106 | 1.53 | 1.35 |
| Rb2–O2 | 2.884 | 1 | 0.104 | 1.53 | 1.36 |
| Rb2–O7 | 2.903 | 1 | 0.104 | 1.54 | 1.36 |
| Rb1–O8 | 2.913 | 1 | 0.099 | 1.54 | 1.37 |
| Rb2–O3 | 2.937 | 1 | 0.104 | 1.53 | 1.41 |
| Rb1–O7 | 2.958 | 1 | 0.088 | 1.57 | 1.39 |
| Rb3–O26 | 2.986 | 1 | 0.084 | 1.58 | 1.40 |
| Rb1–O13 | 2.993 | 1 | 0.083 | 1.59 | 1.41 |
| Rb1–O16 | 3.007 | 1 | 0.080 | 1.59 | 1.41 |
| Rb3–O14 | 3.021 | 1 | 0.079 | 1.60 | 1.42 |
| Rb2–O26 | 3.049 | 1 | 0.074 | 1.62 | 1.43 |
| Rb3–O17 | 3.056 | 1 | 0.073 | 1.62 | 1.44 |
| Rb1–O14 | 3.240 | 1 | 0.050 | 1.68 | 1.56 |
| Rb3–O13 | 3.329 | 1 | 0.041 | 1.73 | 1.60 |
| Rb2–O10 | 3.354 | 1 | 0.040 | 1.74 | 1.61 |
| Li2–Tl1 | 3.219 | 1 | 0.050 | 1.09 | 2.12 |
| Rb2–Tl2 | 3.629 | 1 | 0.047 | 1.74 | 1.89 |
| Rb1–Tl2 | 3.740 | 1 | 0.042 | 1.76 | 1.98 |
| Rb1–Tl1 | 3.812 | 1 | 0.035 | 1.83 | 1.98 |
| Rb3–Tl2 | 4.292 | 1 | 0.015 | 2.02 | 2.27 |
| Rb2–Li1 | 2.870 | 1 | 0.034 | 1.87 | 1.00 |
| Rb1–Rb3 | 3.641 | 1 | 0.029 | 1.82 | 1.82 |
| Rb1–Rb2 | 3.929 | 1 | 0.019 | 1.96 | 1.96 |

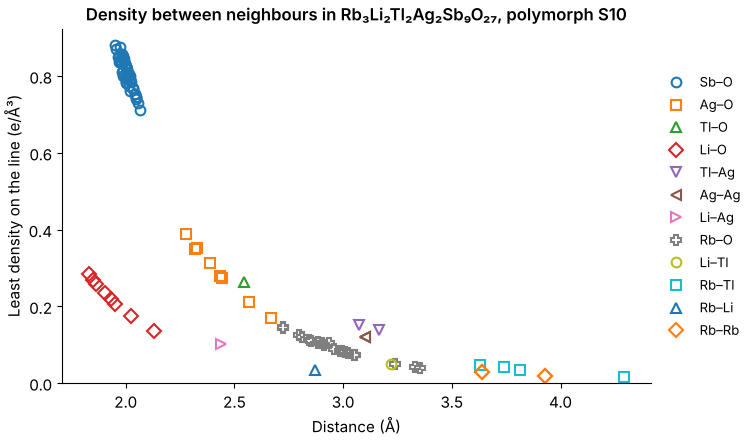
The least electron density on the straight line between each pair of neighbours, against their distance.

This is the density in e/Å³ along the densest contact of each pair of elements, against the share of the way from the first atom to the second.

| Share | Sb–O, 1.95 Å | Ag–O, 2.28 Å | Tl–O, 2.54 Å | Li–O, 1.83 Å | Tl–Ag, 3.07 Å | Ag–Ag, 3.10 Å | Li–Ag, 2.44 Å | Rb–O, 2.72 Å | Li–Tl, 3.22 Å | Rb–Tl, 3.63 Å | Rb–Li, 2.87 Å | Rb–Rb, 3.64 Å |
| --- | --- | --- | --- | --- | --- | --- | --- | --- | --- | --- | --- | --- |
| 0.15 | 38.1 | 21.8 | 29.4 | 4.89 | 17.1 | 13.1 | 2.01 | 11.9 | 0.672 | 3.71 | 9.22 | 3.65 |
| 0.20 | 25.1 | 13.9 | 12.9 | 1.98 | 6.75 | 5.65 | 0.654 | 3.69 | 0.175 | 1.86 | 3.21 | 1.84 |
| 0.25 | 13.8 | 7.69 | 5.97 | 0.867 | 2.6 | 2.17 | 0.241 | 2.15 | 0.0718 | 0.923 | 1.93 | 0.913 |
| 0.30 | 6.54 | 3.74 | 2.72 | 0.441 | 1.1 | 0.883 | 0.122 | 1.31 | 0.0523 | 0.417 | 1.13 | 0.412 |
| 0.35 | 3.07 | 1.79 | 1.31 | 0.299 | 0.53 | 0.403 | 0.102 | 0.743 | 0.0502 | 0.182 | 0.627 | 0.178 |
| 0.40 | 1.61 | 0.914 | 0.684 | 0.294 | 0.293 | 0.216 | 0.12 | 0.408 | 0.0546 | 0.0852 | 0.333 | 0.0779 |
| 0.45 | 1.05 | 0.533 | 0.401 | 0.37 | 0.189 | 0.142 | 0.166 | 0.233 | 0.0658 | 0.0513 | 0.177 | 0.0386 |
| 0.50 | 0.885 | 0.399 | 0.284 | 0.515 | 0.154 | 0.121 | 0.249 | 0.157 | 0.0896 | 0.0494 | 0.0968 | 0.0287 |
| 0.55 | 0.929 | 0.407 | 0.268 | 0.752 | 0.168 | 0.142 | 0.405 | 0.152 | 0.137 | 0.0713 | 0.057 | 0.0388 |
| 0.60 | 1.15 | 0.527 | 0.341 | 1.13 | 0.243 | 0.216 | 0.72 | 0.211 | 0.231 | 0.125 | 0.039 | 0.0784 |
| 0.65 | 1.55 | 0.794 | 0.527 | 1.71 | 0.438 | 0.401 | 1.38 | 0.356 | 0.429 | 0.24 | 0.0341 | 0.179 |
| 0.70 | 2.19 | 1.3 | 0.915 | 2.58 | 0.937 | 0.876 | 2.84 | 0.659 | 0.889 | 0.503 | 0.0435 | 0.413 |
| 0.75 | 3.15 | 2.16 | 1.67 | 3.85 | 2.26 | 2.15 | 6 | 1.28 | 2.11 | 1.2 | 0.0926 | 0.914 |
| 0.80 | 4.48 | 3.57 | 3.02 | 5.54 | 5.79 | 5.6 | 11.8 | 2.46 | 5.62 | 3.37 | 0.296 | 1.84 |
| 0.85 | 6.12 | 5.54 | 5.2 | 7.68 | 13.1 | 12.9 | 18.9 | 4.5 | 15 | 10.4 | 1.08 | 3.65 |

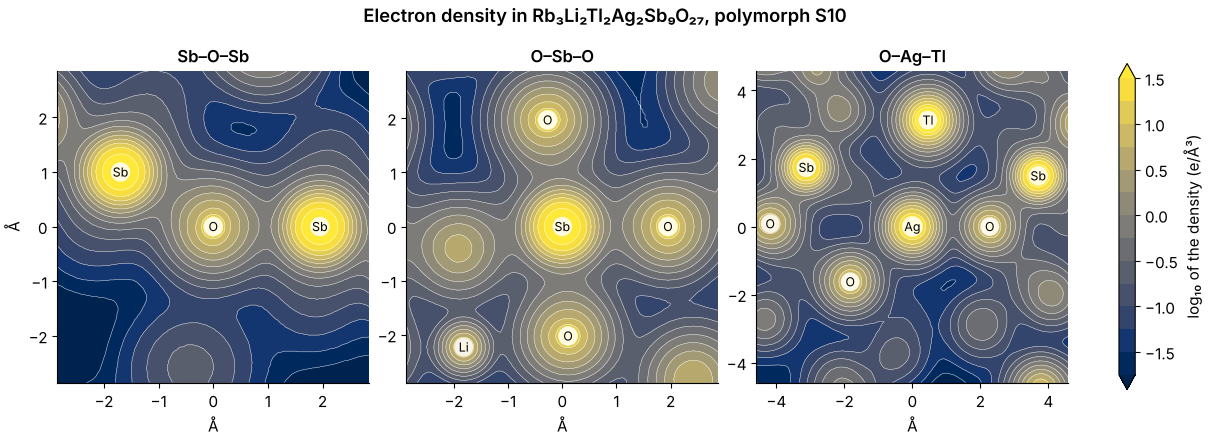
The density of all electrons in planes through Sb–O–Sb, O–Sb–O and O–Ag–Tl, with contours a quarter of a decade apart. Atoms within 0.35 Å of a plane are labelled.

The electron localisation function, ELF, is near 1 where electrons pair, 0.5 in a uniform gas, and near 0 between closed shells. It was found from the smooth valence orbitals on a grid of 50×54×60 points, so it is only qualitative near a nucleus, and means nothing inside the cores. These are its values along the same lines.

| Share | Sb–O | Ag–O | Tl–O | Li–O | Tl–Ag | Ag–Ag | Li–Ag | Rb–O | Li–Tl | Rb–Tl | Rb–Li | Rb–Rb |
| --- | --- | --- | --- | --- | --- | --- | --- | --- | --- | --- | --- | --- |
| 0.25 | 0.05 | 0.61 | 0.15 | 0.50 | 0.24 | 0.50 | 0.24 | 0.89 | 0.02 | 0.88 | 0.89 | 0.88 |
| 0.30 | 0.12 | 0.54 | 0.24 | 0.09 | 0.36 | 0.36 | 0.00 | 0.88 | 0.02 | 0.80 | 0.89 | 0.80 |
| 0.35 | 0.20 | 0.40 | 0.34 | 0.01 | 0.38 | 0.24 | 0.03 | 0.83 | 0.04 | 0.53 | 0.85 | 0.62 |
| 0.40 | 0.27 | 0.24 | 0.34 | 0.10 | 0.29 | 0.15 | 0.08 | 0.62 | 0.06 | 0.14 | 0.75 | 0.24 |
| 0.45 | 0.31 | 0.12 | 0.23 | 0.34 | 0.19 | 0.09 | 0.15 | 0.24 | 0.09 | 0.03 | 0.54 | 0.03 |
| 0.50 | 0.37 | 0.09 | 0.12 | 0.63 | 0.12 | 0.07 | 0.22 | 0.06 | 0.17 | 0.04 | 0.26 | 0.01 |
| 0.55 | 0.50 | 0.17 | 0.12 | 0.80 | 0.12 | 0.09 | 0.26 | 0.06 | 0.27 | 0.17 | 0.07 | 0.03 |
| 0.60 | 0.66 | 0.42 | 0.31 | 0.86 | 0.17 | 0.15 | 0.33 | 0.22 | 0.35 | 0.36 | 0.02 | 0.24 |
| 0.65 | 0.77 | 0.70 | 0.60 | 0.88 | 0.26 | 0.24 | 0.43 | 0.57 | 0.40 | 0.40 | 0.01 | 0.63 |
| 0.70 | 0.80 | 0.82 | 0.82 | 0.87 | 0.37 | 0.36 | 0.53 | 0.79 | 0.40 | 0.42 | 0.00 | 0.81 |
| 0.75 | 0.77 | 0.84 | 0.87 | 0.84 | 0.50 | 0.49 | 0.60 | 0.85 | 0.28 | 0.37 | 0.00 | 0.88 |

| Pair | Mean ELF where the density is least |
| --- | --- |
| Sb–O | 0.40 |
| Ag–O | 0.09 |
| Tl–O | 0.10 |
| Li–O | 0.02 |
| Tl–Ag | 0.12 |
| Ag–Ag | 0.07 |
| Li–Ag | 0.03 |
| Rb–O | 0.03 |
| Li–Tl | 0.03 |
| Rb–Tl | 0.02 |
| Rb–Li | 0.01 |
| Rb–Rb | 0.01 |

Its maxima above 0.6 that lie over 0.45 Å from every nucleus mark bonding pairs, lone pairs, or the closed outer shell of an anion or a cation. One this close to a heavy atom can lie inside its core. In a void with almost no density the function is unreliable. Those over 0.5 Å beyond the nearest atom's covalent radius aren't listed. This is the highest beside each site.

| Nearest site | ELF | Fractional position | Distance (Å) | Next nearest | Its distance (Å) |
| --- | --- | --- | --- | --- | --- |
| Rb3 | 1.00 | 0.500 0.963 0.000 | 2.29 | O23 | 2.58 |
| Rb1 | 1.00 | 0.500 0.056 0.000 | 2.32 | O9 | 2.61 |
| Rb2 | 0.90 | 0.300 0.111 0.350 | 0.80 | O11 | 2.31 |
| O25 | 0.89 | 0.200 0.926 0.000 | 0.61 | Sb1 | 2.27 |
| O23 | 0.89 | 0.740 0.778 0.967 | 0.61 | Sb7 | 2.36 |
| O7 | 0.89 | 0.200 0.278 0.983 | 0.61 | Sb4 | 2.19 |
| O10 | 0.89 | 0.900 0.352 0.417 | 0.66 | Ag1 | 2.28 |
| O9 | 0.89 | 0.380 0.204 0.833 | 0.62 | Sb9 | 2.29 |
| O26 | 0.89 | 0.580 0.833 0.217 | 0.59 | Sb8 | 2.19 |
| O22 | 0.89 | 0.380 0.870 0.833 | 0.63 | Rb3 | 2.26 |
| O17 | 0.89 | 0.500 0.519 0.300 | 0.57 | Sb5 | 2.19 |
| O13 | 0.89 | 0.380 0.537 0.817 | 0.56 | Sb3 | 2.26 |
| O16 | 0.89 | 0.200 0.593 0.983 | 0.55 | Sb4 | 2.28 |
| O2 | 0.89 | 0.260 0.944 0.483 | 0.65 | Sb6 | 2.32 |
| O5 | 0.89 | 0.760 0.093 0.000 | 0.57 | Sb7 | 2.23 |
| O14 | 0.89 | 0.760 0.426 0.000 | 0.63 | Sb4 | 2.24 |
| O1 | 0.89 | 0.920 0.019 0.383 | 0.67 | Li1 | 1.40 |
| O11 | 0.88 | 0.260 0.259 0.483 | 0.65 | Rb2 | 2.20 |
| O27 | 0.88 | 0.080 0.093 0.767 | 0.57 | Sb9 | 2.06 |
| O8 | 0.88 | 0.600 0.148 0.217 | 0.58 | Sb2 | 2.15 |
| O6 | 0.88 | 0.240 0.611 0.500 | 0.54 | Sb6 | 2.22 |
| O19 | 0.88 | 0.900 0.685 0.400 | 0.62 | Tl2 | 1.96 |
| O24 | 0.88 | 0.580 0.037 0.567 | 0.59 | Sb9 | 2.13 |
| O21 | 0.88 | 0.940 0.889 0.217 | 0.60 | Li1 | 1.27 |
| O18 | 0.88 | 0.040 0.889 0.767 | 0.54 | Sb6 | 2.14 |
| O4 | 0.88 | 0.560 0.370 0.567 | 0.61 | Li2 | 1.26 |
| O15 | 0.88 | 0.560 0.593 0.567 | 0.63 | Li2 | 1.20 |
| O20 | 0.88 | 0.040 0.556 0.767 | 0.58 | Ag2 | 1.95 |
| O3 | 0.88 | 0.920 0.130 0.200 | 0.62 | Li1 | 1.31 |
| O12 | 0.88 | 0.920 0.481 0.217 | 0.59 | Sb5 | 2.08 |
| Ag2 | 0.63 | 0.880 0.667 0.700 | 0.53 | O20 | 1.96 |
| Ag1 | 0.63 | 0.940 0.315 0.683 | 0.50 | O27 | 1.86 |

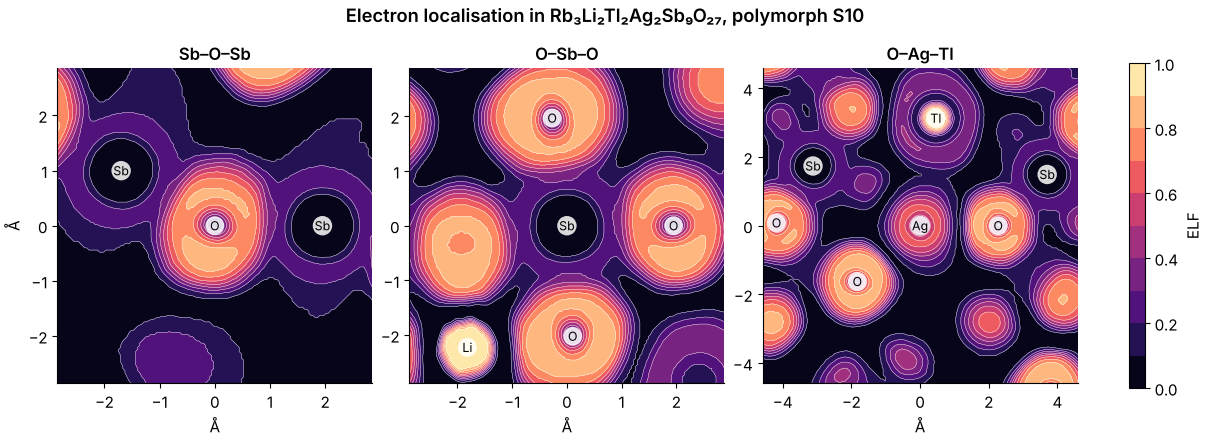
The electron localisation function of the valence electrons in planes through Sb–O–Sb, O–Sb–O and O–Ag–Tl. Atoms within 0.35 Å of a plane are labelled, and values inside their cores mean nothing. Any specks or ragged edges where the density is low are numerical noise.

VASP averages an electron's electrostatic energy in the smooth density over a small sphere round each nucleus. Between atoms of one element, a lower energy tends to bind the core electrons more tightly. It isn't a core level, which also feels exchange and correlation, and the true shape of the atom's own shells inside its sphere. So calculated core levels can split by more or less. These are VASP's values in eV, with the atoms in order of atomic number.

```
 average (electrostatic) potential at core
       1 -40.1093       2 -39.7764       3-120.0765       4-119.6387       5-119.6465
       6-119.6742       7-119.9350       8-119.9556       9-119.7951      10-120.0508
      11-119.7529      12-120.2858      13-120.0103      14-119.5462      15-119.9082
      16-119.9574      17-119.4793      18-119.9237      19-120.0684      20-119.7385
      21-120.2645      22-119.9457      23-119.7394      24-119.6549      25-120.0379
      26-119.5058      27-119.9228      28-120.0665      29-119.7477      30 -56.2003
      31 -56.3445      32 -56.0868      33 -94.3566      34 -94.0118      35 -89.1144
      36 -89.2718      37 -89.1444      38 -89.1371      39 -89.2029      40 -89.0156
      41 -89.1713      42 -89.2148      43 -88.9910      44 -53.8942      45 -54.0232
```

| Site | Energy at the core (eV) | Below the element's mean (eV) | Madelung potential of the Bader charges (V) | Of the nominal charges (V) |
| --- | --- | --- | --- | --- |
| Rb1 | -56.200 | -0.01 | -9.04 | -12.82 |
| Rb2 | -56.344 | +0.13 | -8.81 | -12.43 |
| Rb3 | -56.087 | -0.12 | -9.36 | -13.11 |
| Li1 | -40.109 | +0.17 | -11.81 | -15.53 |
| Li2 | -39.776 | -0.17 | -10.81 | -13.50 |
| Tl1 | -53.894 | -0.06 | -8.59 | -12.10 |
| Tl2 | -54.023 | +0.06 | -8.86 | -13.05 |
| Ag1 | -94.357 | +0.17 | -7.63 | -12.62 |
| Ag2 | -94.012 | -0.17 | -9.01 | -13.69 |
| Sb1 | -89.114 | -0.03 | -30.08 | -48.51 |
| Sb2 | -89.272 | +0.13 | -29.91 | -48.11 |
| Sb3 | -89.144 | 0.00 | -30.11 | -48.45 |
| Sb4 | -89.137 | 0.00 | -30.14 | -48.76 |
| Sb5 | -89.203 | +0.06 | -30.30 | -48.69 |
| Sb6 | -89.016 | -0.12 | -30.44 | -48.84 |
| Sb7 | -89.171 | +0.03 | -30.24 | -48.81 |
| Sb8 | -89.215 | +0.07 | -30.37 | -48.86 |
| Sb9 | -88.991 | -0.15 | -30.58 | -49.06 |
| O1 | -120.076 | +0.21 | +16.27 | +25.50 |
| O2 | -119.639 | -0.23 | +15.03 | +24.83 |
| O3 | -119.647 | -0.22 | +17.80 | +27.67 |
| O4 | -119.674 | -0.19 | +18.11 | +28.54 |
| O5 | -119.935 | +0.07 | +15.98 | +25.97 |
| O6 | -119.956 | +0.09 | +15.25 | +25.42 |
| O7 | -119.795 | -0.07 | +15.66 | +25.40 |
| O8 | -120.051 | +0.19 | +16.33 | +26.35 |
| O9 | -119.753 | -0.11 | +15.31 | +25.29 |
| O10 | -120.286 | +0.42 | +15.88 | +25.61 |
| O11 | -120.010 | +0.15 | +15.53 | +25.66 |
| O12 | -119.546 | -0.32 | +16.16 | +26.48 |
| O13 | -119.908 | +0.04 | +16.79 | +26.11 |
| O14 | -119.957 | +0.09 | +15.74 | +25.64 |
| O15 | -119.479 | -0.38 | +17.96 | +28.37 |
| O16 | -119.924 | +0.06 | +15.68 | +25.40 |
| O17 | -120.068 | +0.20 | +16.32 | +26.56 |
| O18 | -119.739 | -0.13 | +15.94 | +26.64 |
| O19 | -120.264 | +0.40 | +14.58 | +24.35 |
| O20 | -119.946 | +0.08 | +15.84 | +26.77 |
| O21 | -119.739 | -0.12 | +17.31 | +26.95 |
| O22 | -119.655 | -0.21 | +15.28 | +25.36 |
| O23 | -120.038 | +0.17 | +15.13 | +25.02 |
| O24 | -119.506 | -0.36 | +16.09 | +26.88 |
| O25 | -119.923 | +0.06 | +16.56 | +25.48 |
| O26 | -120.067 | +0.20 | +15.91 | +25.93 |
| O27 | -119.748 | -0.12 | +15.93 | +26.91 |

The Madelung potentials are Ewald sums over point charges at the other nuclei. A higher one binds electrons more tightly, but it leaves out the atom's own charge and the shapes of its neighbours, so it need not follow small shifts. Their energy, E = ½ Σ qV, is -16.02 eV per atom with the Bader charges and -41.33 with the nominal ones.

## Thermal expansion and heat capacity of polymorph S10

The phonons here are calculated in the learned interatomic potential that was used for the structure search.

A harmonic crystal doesn't expand. A real one does because its frequencies change with strain, so that straining it can lower the phonons' free energy at the cost of some elastic energy. Two routes are taken. The first expands to first order about the static structure, which gives every direction. The second finds the least of the free energy over several volumes, which also gives the bulk modulus against temperature, but it keeps the static shape of the cell at each volume. Neither includes the change of frequency that the phonons' own amplitudes bring.

### Polymorph S10

The structure (P1, 45 atoms) was taken from DFT and relaxed again in the learned potential, since phonons need a structure at rest in the forces that are used. Its volume went from 14.574 to 14.376 Å³ per atom, a change of −1.4%, and the furthest that an atom moved within the cell was 0.093 Å. The conventional cell is then a = 8.376, b = 9.016 and c = 9.500 Å, with α = 87.7°, β = 81.2° and γ = 65.9°.

The force constants come from moving each of the 45 atoms of the primitive cell by ±0.02 Å along three axes, in a supercell of 3240 atoms whose shortest repeat is 37.9 Å. On a mesh of 8×8×6 wave vectors, which avoids Γ, the frequencies reach 25.51 THz and average 10.82 THz. As interpolated, the lowest is imaginary, at 0.53i THz, and the 0.01% of the modes that are imaginary or under 0.1 THz are left out of every sum.

The softest interpolated modes were calculated again in supercells that hold their wave vectors, which are given in the conventional cell's reciprocal axes.

| q | Atoms in the supercell | Lowest mode as interpolated (THz) | Calculated directly (THz) |
| --- | --- | --- | --- |
| (−1/12, 1/6, 1/12) | 540 | 0.52i | 0.36 |
| (1/8, −1/8, −1/8) | 360 | 0.44i | 0.39 |

The mesh's modes are spread as follows, per atom of the crystal. Each mode is divided among the elements by their shares of its kinetic energy.

| Frequency (THz) | All | Li | O | Rb | Ag | Sb | Tl |
| --- | --- | --- | --- | --- | --- | --- | --- |
| 0.00 to 0.85 | 0.0324 | 0.0001 | 0.0018 | 0.0014 | 0.0034 | 0.0042 | 0.0215 |
| 0.85 to 1.70 | 0.1433 | 0.0003 | 0.0076 | 0.0285 | 0.0378 | 0.0171 | 0.0520 |
| 1.70 to 2.55 | 0.2093 | 0.0005 | 0.0126 | 0.0734 | 0.0448 | 0.0308 | 0.0472 |
| 2.55 to 3.40 | 0.1700 | 0.0008 | 0.0211 | 0.0698 | 0.0159 | 0.0546 | 0.0078 |
| 3.40 to 4.25 | 0.1442 | 0.0011 | 0.0268 | 0.0202 | 0.0130 | 0.0803 | 0.0028 |
| 4.25 to 5.10 | 0.1259 | 0.0009 | 0.0235 | 0.0043 | 0.0129 | 0.0833 | 0.0010 |
| 5.10 to 5.95 | 0.0568 | 0.0007 | 0.0196 | 0.0007 | 0.0013 | 0.0344 | 0.0002 |
| 5.95 to 6.80 | 0.0885 | 0.0014 | 0.0434 | 0.0007 | 0.0011 | 0.0417 | 0.0001 |
| 6.80 to 7.65 | 0.1146 | 0.0031 | 0.0768 | 0.0002 | 0.0006 | 0.0337 | 0.0001 |
| 7.65 to 8.50 | 0.1331 | 0.0043 | 0.0956 | 0.0002 | 0.0008 | 0.0322 | 0.0001 |
| 8.50 to 9.36 | 0.1301 | 0.0025 | 0.0950 | 0.0001 | 0.0003 | 0.0321 | 0.0001 |
| 9.36 to 10.21 | 0.1125 | 0.0031 | 0.0781 | 0.0001 | 0.0002 | 0.0309 | 0.0001 |
| 10.21 to 11.06 | 0.1008 | 0.0041 | 0.0706 | 0.0001 | 0.0001 | 0.0258 | 0.0001 |
| 11.06 to 11.91 | 0.1154 | 0.0083 | 0.0912 | 0.0001 | 0.0001 | 0.0157 | 0.0000 |
| 11.91 to 12.76 | 0.0765 | 0.0063 | 0.0601 | 0.0000 | 0.0001 | 0.0099 | 0.0000 |
| 12.76 to 13.61 | 0.1013 | 0.0057 | 0.0899 | 0.0000 | 0.0002 | 0.0055 | 0.0000 |
| 13.61 to 14.46 | 0.1038 | 0.0140 | 0.0818 | 0.0000 | 0.0002 | 0.0078 | 0.0000 |
| 14.46 to 15.31 | 0.1528 | 0.0143 | 0.1297 | 0.0000 | 0.0001 | 0.0086 | 0.0000 |
| 15.31 to 16.16 | 0.1250 | 0.0083 | 0.1073 | 0.0000 | 0.0000 | 0.0094 | 0.0000 |
| 16.16 to 17.01 | 0.1074 | 0.0096 | 0.0899 | 0.0000 | 0.0001 | 0.0078 | 0.0000 |
| 17.01 to 17.86 | 0.1381 | 0.0128 | 0.1168 | 0.0000 | 0.0001 | 0.0084 | 0.0000 |
| 17.86 to 18.71 | 0.1731 | 0.0152 | 0.1491 | 0.0000 | 0.0000 | 0.0087 | 0.0000 |
| 18.71 to 19.56 | 0.0983 | 0.0111 | 0.0818 | 0.0000 | 0.0000 | 0.0054 | 0.0000 |
| 19.56 to 20.41 | 0.0455 | 0.0036 | 0.0381 | 0.0000 | 0.0000 | 0.0037 | 0.0000 |
| 20.41 to 21.26 | 0.0010 | 0.0001 | 0.0008 | 0.0000 | 0.0000 | 0.0002 | 0.0000 |
| 21.26 to 22.11 | 0.0422 | 0.0002 | 0.0401 | 0.0000 | 0.0000 | 0.0020 | 0.0000 |
| 22.11 to 22.96 | 0.0529 | 0.0002 | 0.0504 | 0.0000 | 0.0000 | 0.0022 | 0.0000 |
| 22.96 to 23.81 | 0.0396 | 0.0002 | 0.0380 | 0.0000 | 0.0000 | 0.0014 | 0.0000 |
| 23.81 to 24.66 | 0.0491 | 0.0003 | 0.0471 | 0.0000 | 0.0000 | 0.0016 | 0.0000 |
| 24.66 to 25.51 | 0.0162 | 0.0001 | 0.0154 | 0.0000 | 0.0000 | 0.0006 | 0.0000 |

#### Heat capacity and entropy

With x = hν/kT, a mode adds k·x²eˣ/(eˣ − 1)² to the heat capacity, k[x/(eˣ − 1) − ln(1 − e⁻ˣ)] to the entropy, and hν/2 + kT ln(1 − e⁻ˣ) to the free energy. These are averaged over the mesh, and given per atom. The mean square frequency is 160.06 THz², which corresponds to a Debye temperature of (h/k)·√(5⟨ν²⟩/3) = 784 K.

| T (K) | Free energy (meV) | Energy (meV) | Entropy (k) | Cv (k) | Cv (J/(g K)) |
| --- | --- | --- | --- | --- | --- |
| 0 | 67.14 | 67.14 | 0.0000 | 0.0000 | 0.0000 |
| 30 | 67.02 | 67.39 | 0.1435 | 0.2705 | 0.0418 |
| 40 | 66.85 | 67.68 | 0.2386 | 0.3945 | 0.0609 |
| 50 | 66.61 | 68.07 | 0.3390 | 0.5073 | 0.0784 |
| 75 | 65.60 | 69.44 | 0.5933 | 0.7591 | 0.1172 |
| 100 | 64.05 | 71.32 | 0.8439 | 0.9925 | 0.1533 |
| 125 | 61.97 | 73.70 | 1.0895 | 1.2156 | 0.1877 |
| 150 | 59.36 | 76.55 | 1.3299 | 1.4251 | 0.2201 |
| 200 | 52.63 | 83.50 | 1.7913 | 1.7860 | 0.2758 |
| 250 | 43.97 | 91.82 | 2.2211 | 2.0626 | 0.3186 |
| 300 | 33.54 | 101.17 | 2.6162 | 2.2670 | 0.3501 |
| 350 | 21.47 | 111.28 | 2.9775 | 2.4173 | 0.3733 |
| 400 | 7.92 | 121.95 | 3.3079 | 2.5288 | 0.3906 |
| 450 | −6.99 | 133.03 | 3.6109 | 2.6128 | 0.4035 |
| 500 | −23.16 | 144.43 | 3.8896 | 2.6771 | 0.4135 |
| 600 | −58.87 | 167.92 | 4.3863 | 2.7667 | 0.4273 |
| 700 | −98.57 | 192.03 | 4.8174 | 2.8243 | 0.4362 |
| 800 | −141.75 | 216.54 | 5.1972 | 2.8632 | 0.4422 |
| 900 | −188.02 | 241.34 | 5.5361 | 2.8907 | 0.4464 |
| 1000 | −237.07 | 266.34 | 5.8418 | 2.9107 | 0.4495 |

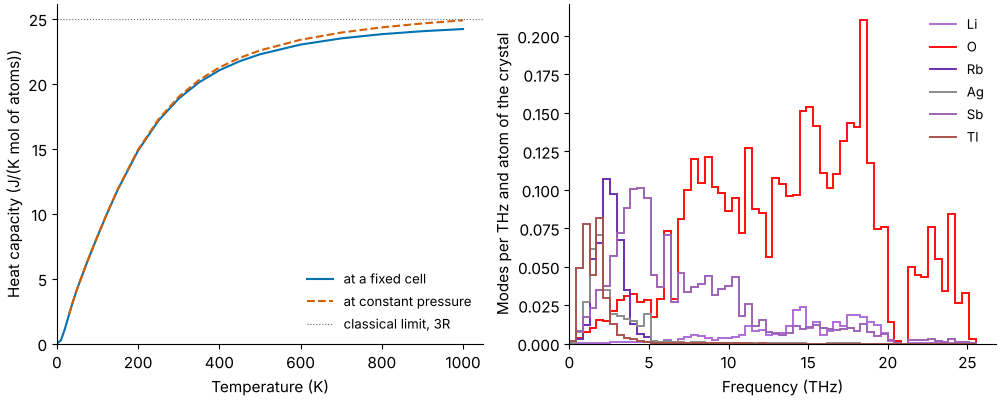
The lattice's heat capacity in S10 (left), and the density of the phonons from which it comes, divided among the elements by their shares of each mode's kinetic energy (right).

#### Stiffness

The cell was strained by ±0.6% in each of the six Voigt directions, with shears as engineering strains, and its atoms were relaxed each time. x, y and z are the Cartesian axes in which the conventional cell's unit vectors are a = (1.000, 0.000, 0.001), b = (0.409, 0.913, 0.000), c = (0.152, −0.024, 0.988). Stresses are in GPa, and positive in tension.

| Strain | xx | yy | zz | yz | xz | xy | Energy (meV/atom) | Largest shift (Å) |
| --- | --- | --- | --- | --- | --- | --- | --- | --- |
| +xx | 0.474 | 0.320 | 0.393 | −0.033 | −0.132 | 0.082 | 0.130 | 0.053 |
| −xx | −0.513 | −0.333 | −0.408 | 0.028 | 0.132 | −0.076 | 0.136 | 0.042 |
| +yy | 0.317 | 1.431 | 0.192 | 0.084 | 0.012 | 0.475 | 0.387 | 0.018 |
| −yy | −0.332 | −1.464 | −0.199 | −0.084 | −0.013 | −0.493 | 0.393 | 0.019 |
| +zz | 0.391 | 0.190 | 0.955 | 0.071 | −0.196 | −0.109 | 0.258 | 0.033 |
| −zz | −0.407 | −0.202 | −0.978 | −0.072 | 0.198 | 0.110 | 0.262 | 0.034 |
| +yz | −0.030 | 0.085 | 0.070 | 0.255 | −0.028 | −0.098 | 0.069 | 0.009 |
| −yz | 0.031 | −0.083 | −0.073 | −0.253 | 0.025 | 0.098 | 0.069 | 0.009 |
| +xz | −0.132 | 0.012 | −0.200 | −0.027 | 0.283 | 0.013 | 0.076 | 0.017 |
| −xz | 0.132 | −0.013 | 0.194 | 0.026 | −0.285 | −0.013 | 0.077 | 0.017 |
| +xy | 0.081 | 0.482 | −0.110 | −0.099 | 0.012 | 0.340 | 0.091 | 0.033 |
| −xy | −0.079 | −0.485 | 0.109 | 0.097 | −0.014 | −0.341 | 0.092 | 0.029 |

Each column of the stiffness is the difference between two such stresses over 0.012. So C₁₁ = (0.474 − (−0.513))/0.012 = 82.2 GPa. Making the matrix symmetric and giving it the relaxed structure's symmetry changes no entry by more than 0.2 GPa.

| C (GPa) | xx | yy | zz | yz | xz | xy |
| --- | --- | --- | --- | --- | --- | --- |
| xx | 82.2 | 54.2 | 66.7 | −5.1 | −22.0 | 13.3 |
| yy | 54.2 | 241.3 | 32.6 | 14.0 | 2.1 | 80.6 |
| zz | 66.7 | 32.6 | 161.1 | 11.9 | −32.9 | −18.3 |
| yz | −5.1 | 14.0 | 11.9 | 42.4 | −4.4 | −16.3 |
| xz | −22.0 | 2.1 | −32.9 | −4.4 | 47.4 | 2.2 |
| xy | 13.3 | 80.6 | −18.3 | −16.3 | 2.2 | 56.7 |

Its least eigenvalue is 9.3 GPa, so it resists every strain. Its inverse is the compliance S, and one over the sum of S's upper left nine entries is the static bulk modulus under even pressure, 57.0 GPa.

#### Grüneisen parameters

The force constants were calculated again in each of the twelve strained cells. A mode with eigenvector e and angular frequency ω then has γᵢ = −⟨e|∂D/∂εᵢ|e⟩/(2ω²) = −∂ln ω/∂εᵢ, where D is the dynamical matrix, and its volume parameter is the mean of γ along x, y and z. The optical modes at Γ are these. Modes within 0.005 THz share their mean. No separate long-range electric term is added to the phonons, so the splitting of longitudinal from transverse optical modes is missing at Γ and rough near it.

| Mode | THz | Mostly | γ xx | γ yy | γ zz | γ volume |
| --- | --- | --- | --- | --- | --- | --- |
| 4 | 0.71 | Tl 86% | 4.63 | −3.30 | 6.36 | 2.57 |
| 5 | 0.99 | Tl 79% | −0.84 | 4.00 | 4.06 | 2.41 |
| 6 | 1.25 | Tl 49% | 3.47 | 0.73 | 2.95 | 2.38 |
| 7 | 1.44 | Ag 47% | −0.63 | −0.32 | −1.75 | −0.90 |
| 8 | 1.50 | Ag 41% | 5.52 | 2.78 | 1.39 | 3.23 |
| 9 | 1.54 | Rb 49% | 2.10 | 0.46 | 1.58 | 1.38 |
| 10 | 1.69 | Tl 30% | 0.12 | 0.14 | 0.59 | 0.28 |
| 11 | 1.83 | Ag 45% | 2.63 | 2.06 | −0.28 | 1.47 |
| 12 | 1.92 | Tl 67% | 1.26 | 1.19 | 2.10 | 1.52 |
| 13 | 1.97 | Rb 41% | 0.89 | 1.94 | 3.45 | 2.09 |
| 14 | 2.07 | Ag 57% | −0.44 | 2.06 | 2.65 | 1.42 |
| 15 | 2.15 | Tl 40% | 0.31 | 1.83 | 3.51 | 1.88 |
| 16 | 2.26 | Rb 78% | 3.64 | 1.80 | 1.69 | 2.38 |
| 17 | 2.34 | Rb 75% | 0.77 | 2.19 | 2.71 | 1.89 |
| 18 | 2.49 | Sb 30% | 0.94 | 0.96 | 0.98 | 0.96 |
| 19 | 2.60 | Sb 66% | 0.08 | 0.31 | −0.40 | 0.00 |
| 20 | 2.66 | Rb 48% | 0.67 | 0.82 | 2.37 | 1.29 |
| 21 | 2.75 | Sb 58% | 0.29 | 0.29 | 0.68 | 0.42 |
| 22 | 2.84 | Rb 78% | 3.11 | 2.69 | 1.46 | 2.42 |
| 23 | 2.95 | Rb 48% | 1.85 | 1.34 | 1.81 | 1.67 |
| 24 | 3.08 | Rb 45% | 0.84 | 0.71 | 1.96 | 1.17 |
| 25 | 3.23 | Rb 69% | 0.94 | 1.69 | 3.40 | 2.01 |
| 26 | 3.40 | Sb 56% | 0.42 | −0.20 | 1.65 | 0.62 |
| 27 | 3.55 | Sb 45% | 1.17 | −0.08 | 1.64 | 0.91 |
| 28 | 3.68 | Sb 33% | 1.49 | 1.13 | 2.67 | 1.76 |
| 29 | 3.76 | Sb 45% | 1.70 | 0.47 | 3.99 | 2.06 |
| 30 | 3.88 | Sb 72% | 0.14 | −0.37 | 0.66 | 0.14 |
| 31 | 3.92 | Sb 70% | 0.52 | −0.63 | 2.04 | 0.64 |
| 32 | 4.02 | Sb 64% | 0.85 | −0.05 | 1.39 | 0.73 |
| 33 | 4.28 | Sb 73% | 0.24 | 0.01 | 0.95 | 0.40 |
| 34 | 4.54 | Sb 50% | 0.77 | 0.47 | 1.07 | 0.77 |
| 35 | 4.65 | Sb 77% | −0.13 | 0.23 | 0.61 | 0.24 |
| 36 | 4.90 | Sb 66% | 0.60 | 0.27 | 0.55 | 0.47 |
| 37 | 4.95 | Sb 59% | 0.35 | 0.45 | 0.36 | 0.39 |
| 38 | 5.34 | Sb 70% | 0.22 | −0.34 | 0.87 | 0.25 |
| 39 | 5.46 | Sb 64% | 0.23 | −0.07 | 0.51 | 0.22 |
| 40 | 6.07 | O 70% | 0.12 | 0.87 | −0.05 | 0.31 |
| 41 | 6.24 | O 59% | 0.10 | 0.75 | 0.15 | 0.33 |
| 42 | 6.38 | Sb 58% | 0.99 | 0.70 | 1.44 | 1.04 |
| 43 | 6.87 | O 68% | 0.21 | 0.72 | 0.37 | 0.43 |
| 44 | 7.04 | O 81% | −0.03 | 0.27 | 0.24 | 0.16 |
| 45 | 7.17 | O 74% | 0.22 | 0.79 | 0.26 | 0.43 |
| 46 | 7.21 | O 73% | 0.26 | 0.64 | 0.66 | 0.52 |
| 47 | 7.38 | O 60% | −0.01 | 0.82 | −0.29 | 0.17 |
| 48 | 7.51 | O 58% | 0.38 | 1.32 | 0.30 | 0.67 |
| 49 | 7.58 | O 78% | 0.17 | 0.51 | 0.50 | 0.39 |
| 50 | 7.82 | O 70% | 0.78 | 0.91 | 0.72 | 0.80 |
| 51 | 7.85 | O 77% | 0.46 | 0.47 | 0.88 | 0.60 |
| 52 | 7.88 | O 75% | 0.31 | 0.91 | 0.66 | 0.63 |
| 53 | 8.18 | O 62% | 0.66 | 0.53 | 1.63 | 0.94 |
| 54 | 8.27 | O 76% | 0.29 | 0.73 | 0.92 | 0.64 |
| 55 | 8.55 | O 75% | 0.59 | 0.52 | 1.13 | 0.75 |
| 56 | 8.67 | O 72% | 0.37 | 0.29 | 0.90 | 0.52 |
| 57 | 8.82 | O 76% | 0.45 | 0.62 | 1.28 | 0.78 |
| 58 | 8.98 | Sb 53% | 0.43 | 0.86 | 0.50 | 0.60 |
| 59 | 9.02 | O 72% | 0.38 | 0.61 | 0.80 | 0.60 |
| 60 | 9.16 | O 51% | 0.51 | 0.86 | 0.40 | 0.59 |
| 61 | 9.22 | O 54% | 0.37 | 0.69 | 0.55 | 0.54 |
| 62 | 9.41 | O 66% | 0.62 | 0.67 | 0.70 | 0.66 |
| 63 | 9.45 | Sb 50% | 0.44 | 0.77 | 0.35 | 0.52 |
| 64 | 9.50 | O 55% | 0.42 | 0.68 | 0.41 | 0.51 |
| 65 | 9.80 | O 67% | 0.37 | 0.63 | 0.17 | 0.39 |
| 66 | 9.94 | O 72% | 0.49 | 0.84 | 0.89 | 0.74 |
| 67 | 10.24 | O 80% | 0.54 | 0.86 | 0.92 | 0.77 |
| 68 | 10.31 | O 77% | 0.60 | 0.59 | 1.06 | 0.75 |
| 69 | 10.43 | O 74% | 0.54 | 0.78 | 1.08 | 0.80 |
| 70 | 10.90 | O 82% | 0.52 | 0.77 | 1.34 | 0.87 |
| 71 | 11.15 | O 76% | 0.65 | 0.85 | 1.21 | 0.90 |
| 72 | 11.18 | O 70% | 0.37 | 0.80 | 0.88 | 0.68 |
| 73 | 11.44 | O 69% | 0.51 | 0.79 | 0.34 | 0.55 |
| 74 | 11.69 | O 78% | 0.42 | 0.69 | 0.39 | 0.50 |
| 75 | 11.75 | O 89% | 0.41 | 0.81 | 1.21 | 0.81 |
| 76 | 11.84 | O 82% | 0.52 | 0.79 | 0.94 | 0.75 |
| 77 | 11.94 | O 86% | 0.49 | 0.76 | 1.27 | 0.84 |
| 78 | 12.18 | O 87% | 0.59 | 0.82 | 0.67 | 0.69 |
| 79 | 12.45 | O 75% | 0.42 | 0.67 | 1.09 | 0.73 |
| 80 | 13.03 | O 92% | 0.30 | 1.01 | 0.79 | 0.70 |
| 81 | 13.07 | O 92% | 0.68 | 1.52 | 0.65 | 0.95 |
| 82 | 13.12 | O 97% | 0.63 | 1.90 | 0.63 | 1.05 |
| 83 | 13.29 | O 95% | 0.67 | 1.87 | 0.61 | 1.05 |
| 84 | 13.39 | O 94% | 0.68 | 1.94 | 0.78 | 1.13 |
| 85 | 13.63 | O 78% | 0.51 | 1.03 | 0.54 | 0.69 |
| 86 | 13.85 | O 76% | 0.41 | 0.70 | 0.93 | 0.68 |
| 87 | 14.07 | O 59% | 0.70 | 0.59 | 0.40 | 0.56 |
| 88 | 14.39 | O 72% | 0.59 | 1.21 | 0.29 | 0.70 |
| 89 | 14.45 | O 91% | 0.75 | 1.92 | 0.62 | 1.09 |
| 90 | 14.53 | O 66% | 0.49 | 1.20 | 0.00 | 0.56 |
| 91 | 14.66 | O 88% | 0.95 | 1.74 | 0.98 | 1.22 |
| 92 | 14.85 | O 87% | 0.46 | 1.71 | 0.17 | 0.78 |
| 93 | 14.96 | O 82% | 0.45 | 1.50 | 0.08 | 0.68 |
| 94 | 15.06 | O 90% | 0.53 | 1.92 | 0.31 | 0.92 |
| 95 | 15.23 | O 84% | 0.46 | 1.47 | 0.23 | 0.72 |
| 96 | 15.35 | O 85% | 0.71 | 1.70 | 0.22 | 0.88 |
| 97 | 15.54 | O 82% | 0.84 | 1.61 | 0.50 | 0.98 |
| 98 | 15.58 | O 85% | 0.72 | 1.75 | 0.40 | 0.96 |
| 99 | 15.71 | O 77% | 0.65 | 1.57 | 0.42 | 0.88 |
| 100 | 15.88 | O 89% | 0.28 | 1.52 | 0.51 | 0.77 |
| 101 | 16.10 | O 90% | 0.66 | 1.87 | 0.43 | 0.99 |
| 102 | 16.26 | O 90% | 0.73 | 1.77 | 0.64 | 1.05 |
| 103 | 16.50 | O 90% | 0.44 | 1.64 | 0.28 | 0.79 |
| 104 | 16.69 | O 64% | 0.97 | 1.23 | 0.47 | 0.89 |
| 105 | 16.83 | O 93% | 0.56 | 1.71 | 0.41 | 0.89 |
| 106 | 17.04 | O 93% | 0.57 | 1.58 | 0.30 | 0.82 |
| 107 | 17.19 | O 93% | 0.63 | 1.68 | 0.26 | 0.86 |
| 108 | 17.25 | O 83% | 0.62 | 1.43 | 0.45 | 0.83 |
| 109 | 17.28 | O 85% | 0.48 | 1.34 | 0.27 | 0.69 |
| 110 | 17.46 | O 93% | 0.42 | 1.32 | 0.30 | 0.68 |
| 111 | 17.54 | O 90% | 0.42 | 1.28 | 0.36 | 0.68 |
| 112 | 17.72 | O 79% | 0.50 | 1.16 | 0.12 | 0.59 |
| 113 | 17.91 | O 67% | 0.71 | 1.18 | 0.29 | 0.73 |
| 114 | 18.00 | O 82% | 0.54 | 1.11 | 0.45 | 0.70 |
| 115 | 18.15 | O 95% | 0.45 | 0.88 | 0.25 | 0.53 |
| 116 | 18.25 | O 91% | 0.44 | 0.92 | 0.38 | 0.58 |
| 117 | 18.34 | O 87% | 0.44 | 0.96 | 0.68 | 0.69 |
| 118 | 18.50 | O 90% | 0.38 | 0.99 | 0.23 | 0.53 |
| 119 | 18.57 | O 85% | 0.47 | 1.01 | 0.18 | 0.55 |
| 120 | 18.66 | O 70% | 0.50 | 0.88 | 0.22 | 0.54 |
| 121 | 18.78 | O 83% | 0.65 | 1.11 | 0.17 | 0.64 |
| 122 | 18.87 | O 86% | 0.50 | 0.96 | 0.27 | 0.58 |
| 123 | 19.15 | O 85% | 0.45 | 1.06 | 0.28 | 0.60 |
| 124 | 19.20 | O 75% | 0.63 | 0.89 | 0.19 | 0.57 |
| 125 | 19.61 | O 95% | 0.23 | 1.00 | 0.46 | 0.56 |
| 126 | 19.70 | O 82% | 0.54 | 1.20 | 0.36 | 0.70 |
| 127 | 21.46 | O 95% | 0.80 | 0.38 | 1.52 | 0.90 |
| 128 | 21.97 | O 95% | 0.87 | 0.41 | 1.49 | 0.92 |
| 129 | 22.10 | O 94% | 0.68 | 0.48 | 1.70 | 0.95 |
| 130 | 22.73 | O 96% | 0.82 | 0.54 | 1.66 | 1.00 |
| 131 | 22.91 | O 95% | 1.15 | 0.53 | 1.78 | 1.16 |
| 132 | 23.32 | O 97% | 1.12 | 0.54 | 1.95 | 1.20 |
| 133 | 23.87 | O 96% | 0.73 | 0.43 | 1.52 | 0.89 |
| 134 | 23.99 | O 97% | 0.95 | 0.49 | 1.68 | 1.04 |
| 135 | 24.72 | O 97% | 0.82 | 0.43 | 1.45 | 0.90 |

Over the whole mesh, with the branches numbered by frequency at each wave vector:

| Branch | Range (THz) | Mean γ | Its standard deviation | Heat capacity at 300 K (k) | Mostly |
| --- | --- | --- | --- | --- | --- |
| 1 | 0.53i to 0.69 | 2.72 | 2.62 | 0.984 | Tl 71% |
| 2 | 0.40 to 0.94 | 1.74 | 0.57 | 0.998 | Tl 70% |
| 3 | 0.50 to 1.17 | 2.11 | 0.90 | 0.998 | Tl 53% |
| 4 | 0.75 to 1.32 | 1.60 | 1.13 | 0.997 | Tl 42% |
| 5 | 1.01 to 1.48 | 0.35 | 1.16 | 0.996 | Ag 31% |
| 6 | 1.25 to 1.52 | 1.05 | 1.04 | 0.996 | Rb 33% |
| 7 | 1.42 to 1.59 | 1.66 | 0.92 | 0.995 | Ag 36% |
| 8 | 1.49 to 1.78 | 1.57 | 0.71 | 0.994 | Tl 31% |
| 9 | 1.56 to 1.86 | 1.55 | 0.67 | 0.994 | Tl 35% |
| 10 | 1.70 to 1.98 | 1.47 | 0.43 | 0.993 | Tl 32% |
| 11 | 1.83 to 2.06 | 1.61 | 0.49 | 0.992 | Ag 27% |
| 12 | 1.91 to 2.12 | 1.73 | 0.34 | 0.991 | Ag 29% |
| 13 | 1.97 to 2.19 | 1.91 | 0.35 | 0.991 | Ag 33% |
| 14 | 2.06 to 2.28 | 1.70 | 0.35 | 0.990 | Rb 32% |
| 15 | 2.10 to 2.38 | 1.65 | 0.31 | 0.989 | Rb 43% |
| 16 | 2.21 to 2.48 | 1.92 | 0.32 | 0.988 | Rb 58% |
| 17 | 2.26 to 2.67 | 1.74 | 0.31 | 0.987 | Rb 55% |
| 18 | 2.33 to 2.74 | 1.50 | 0.36 | 0.986 | Rb 47% |
| 19 | 2.54 to 2.89 | 1.52 | 0.37 | 0.985 | Rb 48% |
| 20 | 2.63 to 2.97 | 1.65 | 0.33 | 0.983 | Rb 51% |
| 21 | 2.73 to 3.06 | 1.57 | 0.30 | 0.982 | Rb 49% |
| 22 | 2.75 to 3.23 | 1.30 | 0.45 | 0.981 | Rb 39% |
| 23 | 2.86 to 3.34 | 1.26 | 0.38 | 0.980 | Rb 36% |
| 24 | 3.00 to 3.49 | 1.16 | 0.28 | 0.978 | Sb 39% |
| 25 | 3.08 to 3.63 | 1.19 | 0.37 | 0.976 | Sb 41% |
| 26 | 3.23 to 3.80 | 0.98 | 0.47 | 0.974 | Sb 49% |
| 27 | 3.34 to 3.93 | 0.87 | 0.38 | 0.973 | Sb 54% |
| 28 | 3.49 to 4.02 | 0.87 | 0.37 | 0.971 | Sb 54% |
| 29 | 3.57 to 4.21 | 0.89 | 0.39 | 0.969 | Sb 57% |
| 30 | 3.67 to 4.32 | 0.79 | 0.38 | 0.967 | Sb 61% |
| 31 | 3.91 to 4.39 | 0.77 | 0.26 | 0.965 | Sb 61% |
| 32 | 4.02 to 4.60 | 0.63 | 0.28 | 0.962 | Sb 65% |
| 33 | 4.17 to 4.66 | 0.57 | 0.22 | 0.960 | Sb 68% |
| 34 | 4.31 to 4.76 | 0.47 | 0.21 | 0.957 | Sb 69% |
| 35 | 4.46 to 4.94 | 0.53 | 0.19 | 0.954 | Sb 65% |
| 36 | 4.65 to 5.04 | 0.44 | 0.18 | 0.951 | Sb 65% |
| 37 | 4.81 to 5.16 | 0.44 | 0.19 | 0.949 | Sb 66% |
| 38 | 4.94 to 5.62 | 0.45 | 0.15 | 0.944 | Sb 64% |
| 39 | 5.28 to 6.00 | 0.54 | 0.28 | 0.936 | Sb 57% |
| 40 | 5.36 to 6.09 | 0.56 | 0.16 | 0.929 | Sb 48% |
| 41 | 5.68 to 6.28 | 0.54 | 0.16 | 0.925 | Sb 50% |
| 42 | 5.92 to 6.39 | 0.57 | 0.17 | 0.922 | Sb 50% |
| 43 | 6.07 to 6.87 | 0.46 | 0.16 | 0.914 | O 50% |
| 44 | 6.30 to 7.13 | 0.40 | 0.15 | 0.909 | O 59% |
| 45 | 6.38 to 7.18 | 0.37 | 0.15 | 0.905 | O 58% |
| 46 | 6.69 to 7.37 | 0.44 | 0.11 | 0.899 | O 57% |
| 47 | 7.06 to 7.47 | 0.42 | 0.10 | 0.894 | O 64% |
| 48 | 7.34 to 7.56 | 0.49 | 0.13 | 0.890 | O 74% |
| 49 | 7.40 to 7.70 | 0.46 | 0.09 | 0.886 | O 75% |
| 50 | 7.65 to 7.85 | 0.62 | 0.10 | 0.881 | O 77% |
| 51 | 7.76 to 7.97 | 0.53 | 0.10 | 0.878 | O 74% |
| 52 | 7.88 to 8.15 | 0.49 | 0.14 | 0.874 | O 70% |
| 53 | 8.03 to 8.26 | 0.57 | 0.18 | 0.870 | O 73% |
| 54 | 8.16 to 8.39 | 0.59 | 0.12 | 0.866 | O 69% |
| 55 | 8.29 to 8.62 | 0.69 | 0.10 | 0.861 | O 69% |
| 56 | 8.45 to 8.79 | 0.63 | 0.11 | 0.856 | O 71% |
| 57 | 8.60 to 8.88 | 0.70 | 0.12 | 0.853 | O 67% |
| 58 | 8.70 to 8.96 | 0.61 | 0.06 | 0.848 | O 75% |
| 59 | 8.88 to 9.18 | 0.63 | 0.08 | 0.844 | O 76% |
| 60 | 9.02 to 9.25 | 0.57 | 0.10 | 0.840 | O 74% |
| 61 | 9.17 to 9.49 | 0.59 | 0.09 | 0.834 | O 77% |
| 62 | 9.31 to 9.58 | 0.62 | 0.09 | 0.828 | O 74% |
| 63 | 9.46 to 9.81 | 0.66 | 0.10 | 0.824 | O 68% |
| 64 | 9.60 to 9.96 | 0.64 | 0.12 | 0.818 | O 67% |
| 65 | 9.79 to 10.17 | 0.65 | 0.12 | 0.811 | O 66% |
| 66 | 9.95 to 10.32 | 0.63 | 0.11 | 0.806 | O 65% |
| 67 | 10.16 to 10.44 | 0.71 | 0.14 | 0.802 | O 68% |
| 68 | 10.31 to 10.65 | 0.76 | 0.10 | 0.796 | O 70% |
| 69 | 10.44 to 10.94 | 0.70 | 0.10 | 0.789 | O 68% |
| 70 | 10.66 to 11.14 | 0.71 | 0.10 | 0.781 | O 77% |
| 71 | 10.93 to 11.24 | 0.72 | 0.09 | 0.775 | O 74% |
| 72 | 11.09 to 11.42 | 0.76 | 0.09 | 0.771 | O 75% |
| 73 | 11.20 to 11.58 | 0.82 | 0.18 | 0.766 | O 80% |
| 74 | 11.27 to 11.70 | 0.80 | 0.13 | 0.760 | O 84% |
| 75 | 11.57 to 11.81 | 0.62 | 0.10 | 0.753 | O 81% |
| 76 | 11.79 to 12.14 | 0.69 | 0.08 | 0.745 | O 77% |
| 77 | 11.94 to 12.32 | 0.74 | 0.08 | 0.737 | O 79% |
| 78 | 12.16 to 12.52 | 0.72 | 0.07 | 0.731 | O 78% |
| 79 | 12.35 to 12.84 | 0.78 | 0.09 | 0.720 | O 81% |
| 80 | 12.93 to 13.08 | 0.80 | 0.06 | 0.706 | O 88% |
| 81 | 13.03 to 13.17 | 0.73 | 0.09 | 0.702 | O 89% |
| 82 | 13.10 to 13.50 | 0.89 | 0.18 | 0.696 | O 87% |
| 83 | 13.24 to 13.65 | 1.01 | 0.09 | 0.691 | O 91% |
| 84 | 13.39 to 13.85 | 1.04 | 0.11 | 0.683 | O 89% |
| 85 | 13.58 to 14.02 | 0.85 | 0.18 | 0.678 | O 83% |
| 86 | 13.75 to 14.16 | 0.85 | 0.09 | 0.670 | O 82% |
| 87 | 14.06 to 14.34 | 0.71 | 0.09 | 0.662 | O 69% |
| 88 | 14.32 to 14.51 | 0.77 | 0.12 | 0.655 | O 78% |
| 89 | 14.42 to 14.57 | 0.76 | 0.12 | 0.651 | O 76% |
| 90 | 14.50 to 14.67 | 0.79 | 0.16 | 0.648 | O 79% |
| 91 | 14.65 to 14.80 | 0.95 | 0.11 | 0.642 | O 88% |
| 92 | 14.77 to 14.98 | 0.87 | 0.08 | 0.637 | O 86% |
| 93 | 14.87 to 15.11 | 0.90 | 0.10 | 0.634 | O 88% |
| 94 | 14.93 to 15.19 | 0.89 | 0.05 | 0.630 | O 89% |
| 95 | 15.06 to 15.35 | 0.92 | 0.10 | 0.624 | O 88% |
| 96 | 15.27 to 15.47 | 0.94 | 0.07 | 0.618 | O 86% |
| 97 | 15.41 to 15.64 | 0.83 | 0.09 | 0.613 | O 82% |
| 98 | 15.53 to 15.77 | 0.90 | 0.05 | 0.608 | O 85% |
| 99 | 15.67 to 15.95 | 0.90 | 0.06 | 0.603 | O 86% |
| 100 | 15.85 to 16.13 | 0.89 | 0.07 | 0.596 | O 87% |
| 101 | 15.95 to 16.31 | 0.90 | 0.06 | 0.590 | O 87% |
| 102 | 16.16 to 16.54 | 0.87 | 0.10 | 0.583 | O 86% |
| 103 | 16.27 to 16.66 | 0.83 | 0.05 | 0.577 | O 84% |
| 104 | 16.55 to 16.92 | 0.85 | 0.06 | 0.570 | O 78% |
| 105 | 16.74 to 17.03 | 0.83 | 0.06 | 0.563 | O 85% |
| 106 | 16.86 to 17.16 | 0.83 | 0.07 | 0.559 | O 84% |
| 107 | 17.02 to 17.29 | 0.81 | 0.06 | 0.553 | O 86% |
| 108 | 17.15 to 17.49 | 0.81 | 0.06 | 0.547 | O 88% |
| 109 | 17.29 to 17.60 | 0.77 | 0.04 | 0.542 | O 86% |
| 110 | 17.38 to 17.69 | 0.74 | 0.05 | 0.538 | O 87% |
| 111 | 17.52 to 17.86 | 0.70 | 0.06 | 0.535 | O 81% |
| 112 | 17.63 to 18.04 | 0.68 | 0.06 | 0.529 | O 79% |
| 113 | 17.79 to 18.17 | 0.61 | 0.09 | 0.522 | O 82% |
| 114 | 18.02 to 18.25 | 0.54 | 0.06 | 0.517 | O 87% |
| 115 | 18.16 to 18.31 | 0.58 | 0.05 | 0.514 | O 85% |
| 116 | 18.26 to 18.41 | 0.58 | 0.05 | 0.511 | O 87% |
| 117 | 18.35 to 18.51 | 0.57 | 0.05 | 0.507 | O 87% |
| 118 | 18.46 to 18.60 | 0.56 | 0.05 | 0.505 | O 88% |
| 119 | 18.50 to 18.67 | 0.60 | 0.04 | 0.502 | O 88% |
| 120 | 18.64 to 18.86 | 0.61 | 0.04 | 0.497 | O 87% |
| 121 | 18.73 to 18.95 | 0.61 | 0.05 | 0.493 | O 84% |
| 122 | 18.89 to 19.15 | 0.61 | 0.06 | 0.487 | O 84% |
| 123 | 19.07 to 19.37 | 0.59 | 0.06 | 0.481 | O 81% |
| 124 | 19.23 to 19.63 | 0.58 | 0.04 | 0.471 | O 82% |
| 125 | 19.49 to 19.93 | 0.60 | 0.04 | 0.465 | O 86% |
| 126 | 19.66 to 20.76 | 0.66 | 0.06 | 0.455 | O 81% |
| 127 | 21.30 to 21.53 | 0.93 | 0.03 | 0.408 | O 95% |
| 128 | 21.83 to 22.24 | 0.94 | 0.05 | 0.390 | O 94% |
| 129 | 22.10 to 22.71 | 1.04 | 0.07 | 0.377 | O 95% |
| 130 | 22.60 to 22.92 | 0.98 | 0.08 | 0.367 | O 95% |
| 131 | 22.92 to 23.30 | 0.95 | 0.13 | 0.359 | O 96% |
| 132 | 23.32 to 23.64 | 1.19 | 0.05 | 0.347 | O 96% |
| 133 | 23.71 to 24.08 | 0.98 | 0.11 | 0.334 | O 96% |
| 134 | 24.00 to 24.61 | 1.05 | 0.10 | 0.326 | O 96% |
| 135 | 24.52 to 25.51 | 0.87 | 0.03 | 0.309 | O 95% |

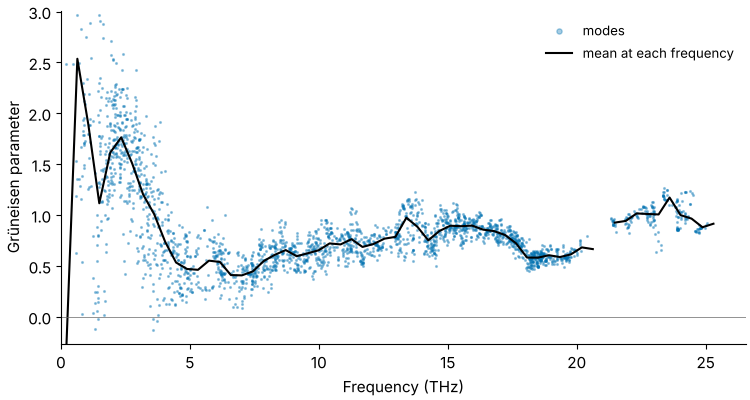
The volume Grüneisen parameters of 2,500 modes of S10 picked at random from the mesh, of which 29 lie outside the plot. A positive one softens as the crystal swells. Modes with a negative one hold 0.9% of the heat capacity at 300 K.

#### Expansion to first order

Warming at a fixed cell builds up a thermal pressure, positive in compression, whose slope with temperature is Σ c·γᵢ/V over the modes, where c is a mode's heat capacity. Letting the cell yield turns that into α = S·Σ c·γ/V. At 300 K, Cv = 2.2670 k per atom and V = 14.376 Å³ per atom, so Cv/V = 2.1772 MPa/K.

| Direction | γ, weighted by heat capacity | Thermal pressure's slope (MPa/K) | α (10⁻⁶/K) |
| --- | --- | --- | --- |
| xx | 0.808 | 1.758 | 16.73 |
| yy | 0.932 | 2.029 | −0.57 |
| zz | 0.982 | 2.138 | 9.55 |
| yz | 0.112 | 0.243 | 10.36 |
| xz | −0.030 | −0.066 | 13.56 |
| xy | 0.187 | 0.406 | 9.59 |

The first three add up to a volume coefficient of 25.7×10⁻⁶/K, and the shears are engineering strains. The tensor's principal values are −3.0, 5.9, 22.8×10⁻⁶/K. Zero-point motion alone swells the static cell by 0.61% in volume. The heat capacity at constant pressure adds T·V·α·C·α, which is 0.0169 k per atom at 300 K.

| T (K) | γ = αBV/Cv | α along a (10⁻⁶/K) | along b | along c | α volume | Volume over the static one (%) | Cp (J/(K mol of atoms)) |
| --- | --- | --- | --- | --- | --- | --- | --- |
| 30 | 1.536 | 9.66 | 0.68 | 3.15 | 7.00 | 0.621 | 2.251 |
| 40 | 1.459 | 11.20 | 0.89 | 4.36 | 9.70 | 0.629 | 3.284 |
| 50 | 1.369 | 12.18 | 1.06 | 5.37 | 11.70 | 0.640 | 4.224 |
| 75 | 1.158 | 13.43 | 1.47 | 7.13 | 14.81 | 0.674 | 6.324 |
| 100 | 1.002 | 14.01 | 1.97 | 8.28 | 16.76 | 0.713 | 8.273 |
| 125 | 0.896 | 14.43 | 2.55 | 9.08 | 18.34 | 0.757 | 10.138 |
| 150 | 0.823 | 14.82 | 3.17 | 9.68 | 19.77 | 0.805 | 11.891 |
| 200 | 0.740 | 15.58 | 4.32 | 10.52 | 22.26 | 0.910 | 14.921 |
| 250 | 0.697 | 16.23 | 5.23 | 11.08 | 24.22 | 1.027 | 17.254 |
| 300 | 0.673 | 16.74 | 5.90 | 11.47 | 25.71 | 1.152 | 18.990 |
| 350 | 0.659 | 17.13 | 6.39 | 11.75 | 26.83 | 1.283 | 20.278 |
| 400 | 0.649 | 17.43 | 6.75 | 11.96 | 27.66 | 1.419 | 21.244 |
| 450 | 0.643 | 17.66 | 7.02 | 12.12 | 28.30 | 1.559 | 21.981 |
| 500 | 0.638 | 17.83 | 7.23 | 12.25 | 28.79 | 1.702 | 22.554 |
| 600 | 0.633 | 18.08 | 7.51 | 12.42 | 29.48 | 1.994 | 23.376 |
| 700 | 0.629 | 18.24 | 7.70 | 12.53 | 29.92 | 2.291 | 23.931 |
| 800 | 0.627 | 18.35 | 7.82 | 12.60 | 30.23 | 2.592 | 24.329 |
| 900 | 0.625 | 18.43 | 7.90 | 12.66 | 30.44 | 2.895 | 24.631 |
| 1000 | 0.624 | 18.49 | 7.97 | 12.70 | 30.59 | 3.200 | 24.871 |

Under 30 K the mesh is too coarse for the few modes that count.

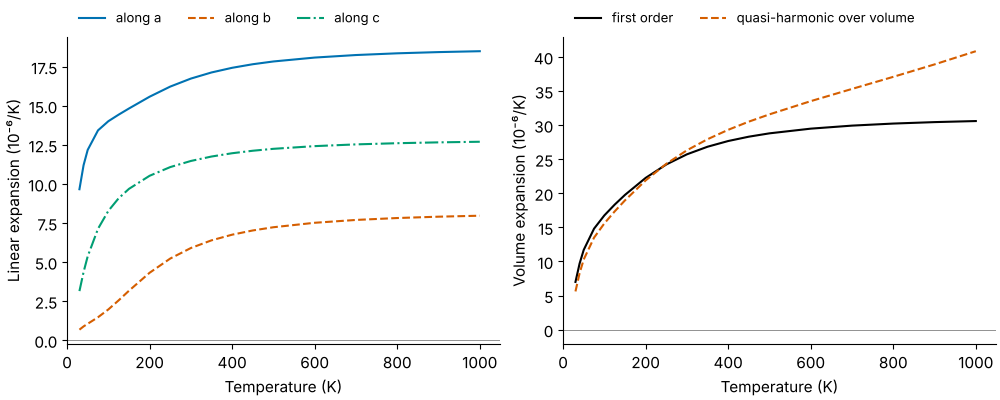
The coefficients of thermal expansion of S10, along the conventional cell's axes to first order (left) and of its volume (right). The quasi-harmonic curve ends where its least free energy leaves the volumes in the fit, or at 1,000 K.

#### The quasi-harmonic approximation over volume

At each of these volumes the cell's shape and the atoms were relaxed in the static potential, and the phonons were calculated again. Energies are in meV per atom, the static one being measured from the static minimum.

| Change (%) | Volume (Å³/atom) | Static energy | Static pressure (GPa) | Lowest mode (THz) | Mean (THz) | Phonons' free energy at 0 K | 300 K | 600 K | 900 K | In the fit |
| --- | --- | --- | --- | --- | --- | --- | --- | --- | --- | --- |
| −3.5 | 13.873 | 2.85 | 2.202 | 0.49i | 11.005 | 68.27 | 35.77 | −54.97 | −182.35 | no |
| −2.0 | 14.089 | 1.06 | 1.167 | 0.55i | 10.919 | 67.73 | 34.57 | −57.11 | −185.48 | yes |
| −1.0 | 14.232 | 0.26 | 0.589 | 0.55i | 10.873 | 67.45 | 34.11 | −57.87 | −186.57 | yes |
| 0.0 | 14.376 | 0.00 | 0.000 | 0.52i | 10.822 | 67.14 | 33.53 | −58.88 | −188.03 | yes |
| 1.0 | 14.520 | 0.25 | −0.551 | 0.51i | 10.772 | 66.83 | 32.96 | −59.86 | −189.46 | yes |
| 2.0 | 14.664 | 0.97 | −1.054 | 0.51i | 10.724 | 66.52 | 32.38 | −60.88 | −190.95 | yes |
| 3.5 | 14.879 | 2.86 | −1.729 | 0.50i | 10.655 | 66.10 | 31.56 | −62.30 | −193.01 | yes |
| 5.0 | 15.095 | 5.60 | −2.348 | 0.48i | 10.588 | 65.68 | 30.77 | −63.69 | −195.02 | yes |
| 7.0 | 15.382 | 10.49 | −3.083 | 0.47i | 10.502 | 65.15 | 29.65 | −65.66 | −197.91 | yes |
| 9.5 | 15.742 | 18.31 | −3.860 | 0.47i | 10.402 | 64.53 | 28.09 | −68.50 | −202.08 | yes |

Modes that are imaginary or under 0.1 THz are left out of the sums, and take their entropy with them. So the fit uses the longest run of volumes round the static one in which a real lowest mode keeps a third of its frequency, the share that is left out changes by under 0.05%, the cell relaxed, and the results lie on smooth curves.

The static energy is fitted by a third-order Birch–Murnaghan curve, which gives the calculated pressures within 0.03 GPa, and the phonons' free energy by a parabola, which misses it at 300 K by at most 0.060 meV per atom. Their sum F is least at the equilibrium volume. There B = V·∂²F/∂V², α = (∂s/∂V)/B with s the entropy, and Cp = Cv + T·V·B·α².

| T (K) | Volume (Å³/atom) | B (GPa) | α volume (10⁻⁶/K) | The same to first order | Cp (J/(K mol of atoms)) |
| --- | --- | --- | --- | --- | --- |
| 0 | 14.4635 | 54.5 | 0.0 | 0.0 | 0.000 |
| 50 | 14.4668 | 54.2 | 10.3 | 11.7 | 4.245 |
| 75 | 14.4709 | 54.0 | 13.5 | 14.8 | 6.339 |
| 100 | 14.4763 | 53.8 | 15.6 | 16.8 | 8.286 |
| 125 | 14.4825 | 53.5 | 17.3 | 18.3 | 10.152 |
| 150 | 14.4887 | 53.2 | 19.0 | 19.8 | 11.906 |
| 200 | 14.5036 | 52.7 | 21.9 | 22.3 | 14.933 |
| 250 | 14.5205 | 52.1 | 24.3 | 24.2 | 17.259 |
| 300 | 14.5391 | 51.4 | 26.3 | 25.7 | 18.985 |
| 350 | 14.5585 | 50.8 | 27.9 | 26.8 | 20.261 |
| 400 | 14.5796 | 50.2 | 29.3 | 27.7 | 21.216 |
| 450 | 14.6015 | 49.5 | 30.5 | 28.3 | 21.943 |
| 500 | 14.6238 | 48.8 | 31.6 | 28.8 | 22.508 |
| 600 | 14.6718 | 47.4 | 33.5 | 29.5 | 23.318 |
| 700 | 14.7222 | 46.0 | 35.3 | 29.9 | 23.867 |
| 800 | 14.7755 | 44.6 | 37.1 | 30.2 | 24.268 |
| 900 | 14.8317 | 43.1 | 38.9 | 30.4 | 24.582 |
| 1000 | 14.8913 | 41.6 | 40.8 | 30.6 | 24.844 |

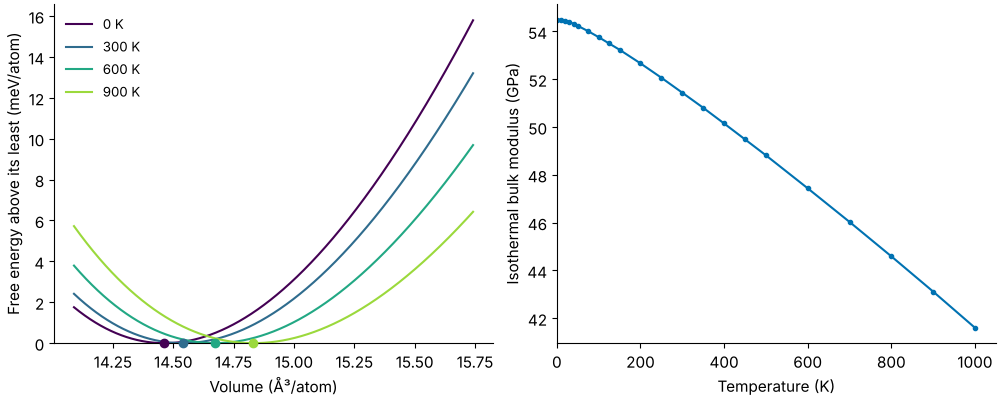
The fitted quasi-harmonic free energy of S10 against volume, each curve measured from its own lowest value, with a dot on each minimum that lies inside the range (left). The bulk modulus is the curvature at the minimum (right).

#### Error bars

The first-order calculation was repeated with a supercell of 1350 atoms, a mesh of 6×6×4 and strains of ±1.0%. Its lowest mode is 0.25 THz. At 300 K the two runs give the following.

| Run | α along a (10⁻⁶/K) | along b | along c | α volume | γ = αBV/Cv | Static B (GPa) | Cp (J/(K mol of atoms)) | Entropy (J/(K mol of atoms)) |
| --- | --- | --- | --- | --- | --- | --- | --- | --- |
| Main | 16.74 | 5.90 | 11.47 | 25.71 | 0.67 | 57.02 | 18.99 | 21.75 |
| Repeated | 15.15 | 6.23 | 12.09 | 24.07 | 0.63 | 57.18 | 18.99 | 21.76 |

The fit over volume was repeated without an outer volume.

| Fit | B (GPa) | α volume (10⁻⁶/K) |
| --- | --- | --- |
| All volumes | 51.44 | 26.30 |
| Without the smallest | 51.40 | 26.57 |
| Without the largest | 52.21 | 26.21 |

| Value | Source | Arithmetic | Change |
| --- | --- | --- | --- |
| Volume expansion, first order (10⁻⁶/K) | supercell, mesh and strain | 24.07 − 25.71 | −1.64 |
| Volume expansion, first order (10⁻⁶/K) | the two theories | 26.30 − 25.71 | 0.59 |
| Volume expansion, quasi-harmonic over volume (10⁻⁶/K) | the two theories | 25.71 − 26.30 | −0.59 |
| Volume expansion, quasi-harmonic over volume (10⁻⁶/K) | the fit's range | 26.57 − 26.30 | 0.27 |
| Grüneisen parameter, αBV/Cv | supercell, mesh and strain | 0.63 − 0.67 | −0.04 |
| Grüneisen parameter, αBV/Cv | the two theories | 0.59 × 0.0262, which is BV/Cv in 10⁶ K | 0.02 |
| Cp (J/(K mol of atoms)) | supercell, mesh and strain | 18.99 − 18.99 | 0.00 |
| Cp (J/(K mol of atoms)) | the expansion's bar | 2 × 1.74/31.63 × 0.14, which is Cp − Cv; 31.63 is the sum of the principal expansions without their signs | 0.02 |
| Vibrational entropy (J/(K mol of atoms)) | supercell, mesh and strain | 21.76 − 21.75 | 0.01 |
| Static bulk modulus (GPa) | supercell, mesh and strain | 57.18 − 57.02 | 0.16 |
| Bulk modulus, quasi-harmonic over volume (GPa) | the fit's range | 52.21 − 51.44 | 0.77 |

A value's bar is the root of the sum of the squares of its changes, and at least one in the last place that is printed.

### The polymorph's values

| At 300 K | Value | Error bar | The bar covers |
| --- | --- | --- | --- |
| Volume expansion, first order (10⁻⁶/K) | 25.7 | ±1.7 | supercell, mesh and strain; the two theories |
| Volume expansion, quasi-harmonic over volume (10⁻⁶/K) | 26.3 | ±0.6 | the two theories; the fit's range |
| Grüneisen parameter, αBV/Cv | 0.67 | ±0.04 | supercell, mesh and strain; the two theories |
| Cp (J/(K mol of atoms)) | 18.99 | ±0.02 | supercell, mesh and strain; the expansion's bar |
| Vibrational entropy (J/(K mol of atoms)) | 21.75 | ±0.01 | supercell, mesh and strain |
| Static bulk modulus (GPa) | 57.0 | ±0.2 | supercell, mesh and strain |
| Bulk modulus, quasi-harmonic over volume (GPa) | 51.4 | ±0.8 | the fit's range |
| Cp (J/(g K)) | 0.353 | ±0.001 | supercell, mesh and strain; the expansion's bar |
| Debye temperature of the hot limit, from the mean square frequency (K) | 784 | not calculated | nothing |

The linear expansion of S10 at 300 K, to first order and in 10⁻⁶/K, is:

| Run | Along a | Along b | Along c | Least principal value | Middle | Greatest |
| --- | --- | --- | --- | --- | --- | --- |
| Main | 16.7 | 5.9 | 11.5 | −3.0 | 5.9 | 22.8 |
| Repeated with other settings | 15.1 | 6.2 | 12.1 | −4.8 | 6.0 | 22.8 |

As a test, six supercells were drawn from the harmonic phonons' own distribution of displacements, with zero-point motion. This is the rms force that the harmonic constants miss in them, as a share of the whole, at the first of 100, 300 and 600 K where it passes 40%. The test's supercell is smaller than the phonons', and has harmonic constants of its own. A large share need not shift an element's mean frequency much.

| T (K) | All atoms of S10 | Li | O | Rb | Ag | Sb | Tl |
| --- | --- | --- | --- | --- | --- | --- | --- |
| 300 | 20% | 33% | 19% | 26% | 43% | 19% | 45% |

No bar covers anharmonicity beyond the quasi-harmonic level or the functional's error. With the force constants interpolated between the supercell's own wave vectors, S10 has imaginary modes down to 0.53i THz, which are left out of any sum that meets them. At q = (−1/12, 1/6, 1/12) in the conventional cell's reciprocal axes, interpolation gives 0.52i THz, and a supercell that holds that wave vector gives 0.36 THz. So that mode is an artefact of the interpolation. False softness tends to overstate the atoms' thermal motion, and makes other values that hang on the lowest modes less sure. For Tl in S10 45% of the rms force isn't harmonic at 300 K, so that element's motion is rough from there. No separate long-range electric term is added to the phonons, so the splitting of longitudinal from transverse optical modes is missing at Γ and rough near it. Values above room temperature assume that the phase survives.

## Thermal conductivity of the lattice of polymorph S10

The phonons here are calculated in the learned interatomic potential that was used for the structure search.

Phonons carry heat in two ways. Each mode travels as a particle until it is scattered, which gives κ = Σ c·v·v·τ/V from its heat capacity c, group velocity v and lifetime τ. Where branches lie closer together than their widths, heat also passes between them like a wave. That second part, the coherence, comes from the terms of the Green–Kubo formula that join two different branches at one wave vector, each weighted by a Lorentzian of their difference in frequency with the sum of their widths. It is negligible in simple crystals, but its share grows with temperature, and it can dominate in large or soft cells. Both need the modes' widths, and so the cubic part of the energy.

### Polymorph S10

The structure (45 atoms in the primitive cell) is at rest in the potential, and its harmonic constants come from a supercell of 3240 atoms.

#### How anharmonic it is

Six supercells were drawn at each temperature from the harmonic phonons' own distribution of displacements, with zero-point motion and without modes under 0.3 THz. The measure is the rms of the force that the harmonic constants miss, over the rms of the whole force. The test's supercell is smaller than the phonons', and has harmonic constants of its own. Perturbation theory is taken here to be rough where that passes 0.4.

| T (K) | All atoms | Li | O | Rb | Ag | Sb | Tl |
| --- | --- | --- | --- | --- | --- | --- | --- |
| 100 | 0.177 | 0.255 | 0.169 | 0.175 | 0.349 | 0.179 | 0.225 |
| 300 | 0.203 | 0.328 | 0.192 | 0.259 | 0.425 | 0.189 | 0.455 |
| 600 | 0.317 | 0.405 | 0.272 | 0.421 | 0.733 | 0.260 | 0.751 |

#### Third-order force constants

Each atom of the primitive cell was moved by ±0.03 Å along each axis, together with each atom within 5.25 Å of it, in a supercell of 135 atoms. That took 70,308 supercells. From the force F on a third atom, Φ = −[F(+,+) − F(+,−) − F(−,+) + F(−,−)]/(4h²), where h is the step. The constants were kept for the 42,615 ordered sets of three atoms, the first in the primitive cell, that all lie within that range of one another. They should not depend on the order of the three, and averaging over the orders changed them by 0.62%. They should also sum to zero over any one atom, since moving the whole crystal costs nothing. The cut-off breaks that rule slightly, and restoring it changed them by 0.78%.

#### Widths

A mode decays into two others, or merges with one, at a rate given by the golden rule, and its width is that rate over 2π. The sum runs over a mesh of 100 wave vectors, of which 51 are distinct, with tetrahedra for the conservation of energy. Natural isotopes add a width that doesn't depend on temperature. Widths here are full widths in THz, and a lifetime is τ = 1/(2π × width). These are the optical modes at Γ. The rule fails for a mode that is wider than its frequency, and overstates the isotopes' width in a flat branch. No separate long-range electric term is added to the phonons, so the splitting of longitudinal from transverse optical modes is missing at Γ and rough near it.

| Mode | THz | Width at 100 K | 300 K | 600 K | From isotopes | Lifetime at 300 K (ps) |
| --- | --- | --- | --- | --- | --- | --- |
| 4 | 0.71 | 0.0615 | 0.1911 | 0.3841 | 0.0000 | 0.833 |
| 5 | 0.99 | 0.0099 | 0.0323 | 0.0654 | 0.0000 | 4.92 |
| 6 | 1.25 | 0.0506 | 0.1567 | 0.3152 | 0.0001 | 1.02 |
| 7 | 1.44 | 0.0385 | 0.1236 | 0.2501 | 0.0002 | 1.29 |
| 8 | 1.50 | 0.0534 | 0.1664 | 0.3347 | 0.0004 | 0.954 |
| 9 | 1.54 | 0.0422 | 0.1351 | 0.2726 | 0.0005 | 1.17 |
| 10 | 1.69 | 0.0420 | 0.1347 | 0.2726 | 0.0001 | 1.18 |
| 11 | 1.83 | 0.0604 | 0.1868 | 0.3758 | 0.0002 | 0.851 |
| 12 | 1.92 | 0.0128 | 0.0417 | 0.0849 | 0.0002 | 3.80 |
| 13 | 1.97 | 0.0215 | 0.0707 | 0.1442 | 0.0004 | 2.24 |
| 14 | 2.07 | 0.0385 | 0.1203 | 0.2426 | 0.0010 | 1.31 |
| 15 | 2.15 | 0.0251 | 0.0794 | 0.1605 | 0.0007 | 1.99 |
| 16 | 2.26 | 0.0124 | 0.0407 | 0.0825 | 0.0007 | 3.85 |
| 17 | 2.34 | 0.0173 | 0.0552 | 0.1119 | 0.0007 | 2.85 |
| 18 | 2.49 | 0.0246 | 0.0791 | 0.1607 | 0.0003 | 2.01 |
| 19 | 2.60 | 0.0126 | 0.0420 | 0.0865 | 0.0002 | 3.78 |
| 20 | 2.66 | 0.0136 | 0.0439 | 0.0896 | 0.0006 | 3.57 |
| 21 | 2.75 | 0.0232 | 0.0737 | 0.1502 | 0.0003 | 2.15 |
| 22 | 2.84 | 0.0272 | 0.0839 | 0.1695 | 0.0014 | 1.87 |
| 23 | 2.95 | 0.0498 | 0.1555 | 0.3140 | 0.0008 | 1.02 |
| 24 | 3.08 | 0.0324 | 0.1029 | 0.2089 | 0.0009 | 1.53 |
| 25 | 3.23 | 0.0206 | 0.0664 | 0.1353 | 0.0009 | 2.36 |
| 26 | 3.40 | 0.0338 | 0.1107 | 0.2268 | 0.0004 | 1.43 |
| 27 | 3.55 | 0.0355 | 0.1130 | 0.2301 | 0.0005 | 1.40 |
| 28 | 3.68 | 0.0342 | 0.1118 | 0.2282 | 0.0005 | 1.42 |
| 29 | 3.76 | 0.0349 | 0.1149 | 0.2357 | 0.0004 | 1.38 |
| 30 | 3.88 | 0.0196 | 0.0679 | 0.1428 | 0.0004 | 2.33 |
| 31 | 3.92 | 0.0204 | 0.0693 | 0.1437 | 0.0002 | 2.29 |
| 32 | 4.02 | 0.0287 | 0.0958 | 0.1982 | 0.0006 | 1.65 |
| 33 | 4.28 | 0.0361 | 0.1188 | 0.2440 | 0.0004 | 1.34 |
| 34 | 4.54 | 0.0318 | 0.1053 | 0.2172 | 0.0010 | 1.50 |
| 35 | 4.65 | 0.0184 | 0.0677 | 0.1453 | 0.0010 | 2.32 |
| 36 | 4.90 | 0.0256 | 0.0926 | 0.1957 | 0.0007 | 1.71 |
| 37 | 4.95 | 0.0270 | 0.0899 | 0.1863 | 0.0004 | 1.76 |
| 38 | 5.34 | 0.0274 | 0.0969 | 0.2044 | 0.0002 | 1.64 |
| 39 | 5.46 | 0.0287 | 0.0981 | 0.2041 | 0.0002 | 1.62 |
| 40 | 6.07 | 0.0359 | 0.1326 | 0.2800 | 0.0006 | 1.20 |
| 41 | 6.24 | 0.0256 | 0.0978 | 0.2084 | 0.0011 | 1.61 |
| 42 | 6.38 | 0.0321 | 0.1108 | 0.2337 | 0.0003 | 1.43 |
| 43 | 6.87 | 0.0378 | 0.1379 | 0.2907 | 0.0003 | 1.15 |
| 44 | 7.04 | 0.0238 | 0.0981 | 0.2098 | 0.0013 | 1.60 |
| 45 | 7.17 | 0.0253 | 0.0978 | 0.2077 | 0.0006 | 1.62 |
| 46 | 7.21 | 0.0442 | 0.1552 | 0.3247 | 0.0007 | 1.02 |
| 47 | 7.38 | 0.0313 | 0.1339 | 0.2901 | 0.0040 | 1.15 |
| 48 | 7.51 | 0.0213 | 0.0797 | 0.1690 | 0.0013 | 1.96 |
| 49 | 7.58 | 0.0268 | 0.1021 | 0.2165 | 0.0004 | 1.55 |
| 50 | 7.82 | 0.0409 | 0.1406 | 0.2936 | 0.0011 | 1.12 |
| 51 | 7.85 | 0.0279 | 0.0992 | 0.2086 | 0.0011 | 1.59 |
| 52 | 7.88 | 0.0338 | 0.1256 | 0.2672 | 0.0019 | 1.25 |
| 53 | 8.18 | 0.0476 | 0.1731 | 0.3725 | 0.0008 | 0.915 |
| 54 | 8.27 | 0.0332 | 0.1267 | 0.2748 | 0.0010 | 1.25 |
| 55 | 8.55 | 0.0368 | 0.1404 | 0.3060 | 0.0015 | 1.12 |
| 56 | 8.67 | 0.0325 | 0.1263 | 0.2741 | 0.0016 | 1.24 |
| 57 | 8.82 | 0.0305 | 0.1246 | 0.2743 | 0.0015 | 1.26 |
| 58 | 8.98 | 0.0210 | 0.0906 | 0.1992 | 0.0011 | 1.74 |
| 59 | 9.02 | 0.0302 | 0.1154 | 0.2503 | 0.0012 | 1.36 |
| 60 | 9.16 | 0.0259 | 0.1060 | 0.2324 | 0.0012 | 1.49 |
| 61 | 9.22 | 0.0199 | 0.1012 | 0.2300 | 0.0013 | 1.55 |
| 62 | 9.41 | 0.0290 | 0.1140 | 0.2479 | 0.0014 | 1.38 |
| 63 | 9.45 | 0.0284 | 0.1046 | 0.2240 | 0.0013 | 1.50 |
| 64 | 9.50 | 0.0294 | 0.1057 | 0.2252 | 0.0012 | 1.49 |
| 65 | 9.80 | 0.0356 | 0.1294 | 0.2756 | 0.0012 | 1.22 |
| 66 | 9.94 | 0.0389 | 0.1313 | 0.2777 | 0.0004 | 1.21 |
| 67 | 10.24 | 0.0493 | 0.1651 | 0.3489 | 0.0023 | 0.950 |
| 68 | 10.31 | 0.0406 | 0.1320 | 0.2771 | 0.0007 | 1.20 |
| 69 | 10.43 | 0.0360 | 0.1140 | 0.2375 | 0.0012 | 1.38 |
| 70 | 10.90 | 0.0448 | 0.1360 | 0.2822 | 0.0021 | 1.15 |
| 71 | 11.15 | 0.0466 | 0.1415 | 0.2929 | 0.0018 | 1.11 |
| 72 | 11.18 | 0.0645 | 0.1833 | 0.3741 | 0.0367 | 0.723 |
| 73 | 11.44 | 0.0325 | 0.1045 | 0.2168 | 0.0021 | 1.49 |
| 74 | 11.69 | 0.0538 | 0.1625 | 0.3340 | 0.0113 | 0.915 |
| 75 | 11.75 | 0.0523 | 0.1573 | 0.3247 | 0.0038 | 0.988 |
| 76 | 11.84 | 0.0538 | 0.1590 | 0.3255 | 0.0019 | 0.989 |
| 77 | 11.94 | 0.0659 | 0.1921 | 0.3920 | 0.0016 | 0.822 |
| 78 | 12.18 | 0.0507 | 0.1462 | 0.2990 | 0.0017 | 1.08 |
| 79 | 12.45 | 0.0743 | 0.2262 | 0.4661 | 0.0032 | 0.694 |
| 80 | 13.03 | 0.0674 | 0.1888 | 0.3842 | 0.0045 | 0.823 |
| 81 | 13.07 | 0.0601 | 0.1744 | 0.3562 | 0.0017 | 0.904 |
| 82 | 13.12 | 0.0630 | 0.1822 | 0.3719 | 0.0046 | 0.852 |
| 83 | 13.29 | 0.0755 | 0.2328 | 0.4817 | 0.0036 | 0.673 |
| 84 | 13.39 | 0.0560 | 0.2068 | 0.4401 | 0.0037 | 0.756 |
| 85 | 13.63 | 0.0865 | 0.2376 | 0.4772 | 0.0196 | 0.619 |
| 86 | 13.85 | 0.0870 | 0.2410 | 0.4894 | 0.0100 | 0.634 |
| 87 | 14.07 | 0.0674 | 0.1950 | 0.3961 | 0.0275 | 0.715 |
| 88 | 14.39 | 0.1093 | 0.2858 | 0.5738 | 0.0822 | 0.433 |
| 89 | 14.45 | 0.0608 | 0.2337 | 0.5136 | 0.0046 | 0.668 |
| 90 | 14.53 | 0.0825 | 0.2469 | 0.5051 | 0.0893 | 0.473 |
| 91 | 14.66 | 0.0750 | 0.2625 | 0.5666 | 0.0002 | 0.606 |
| 92 | 14.85 | 0.0610 | 0.1708 | 0.3455 | 0.0124 | 0.869 |
| 93 | 14.96 | 0.0817 | 0.2078 | 0.4137 | 0.0095 | 0.732 |
| 94 | 15.06 | 0.0581 | 0.1735 | 0.3544 | 0.0031 | 0.901 |
| 95 | 15.23 | 0.0805 | 0.2284 | 0.4662 | 0.0118 | 0.663 |
| 96 | 15.35 | 0.0703 | 0.1870 | 0.3729 | 0.0096 | 0.809 |
| 97 | 15.54 | 0.0936 | 0.2632 | 0.5322 | 0.0366 | 0.531 |
| 98 | 15.58 | 0.0599 | 0.1690 | 0.3440 | 0.0153 | 0.864 |
| 99 | 15.71 | 0.0896 | 0.2381 | 0.4780 | 0.0141 | 0.631 |
| 100 | 15.88 | 0.0710 | 0.1936 | 0.3877 | 0.0030 | 0.809 |
| 101 | 16.10 | 0.0839 | 0.2338 | 0.4728 | 0.0047 | 0.668 |
| 102 | 16.26 | 0.0863 | 0.2369 | 0.4786 | 0.0064 | 0.654 |
| 103 | 16.50 | 0.0777 | 0.2159 | 0.4358 | 0.0084 | 0.710 |
| 104 | 16.69 | 0.1258 | 0.3141 | 0.6171 | 0.1109 | 0.374 |
| 105 | 16.83 | 0.0715 | 0.1761 | 0.3471 | 0.0044 | 0.882 |
| 106 | 17.04 | 0.0800 | 0.1953 | 0.3844 | 0.0082 | 0.782 |
| 107 | 17.19 | 0.0922 | 0.2232 | 0.4362 | 0.0096 | 0.684 |
| 108 | 17.25 | 0.0946 | 0.2401 | 0.4760 | 0.0115 | 0.633 |
| 109 | 17.28 | 0.0990 | 0.2359 | 0.4595 | 0.0101 | 0.647 |
| 110 | 17.46 | 0.0989 | 0.2289 | 0.4446 | 0.0064 | 0.676 |
| 111 | 17.54 | 0.0889 | 0.2080 | 0.4055 | 0.0119 | 0.724 |
| 112 | 17.72 | 0.1024 | 0.2286 | 0.4404 | 0.0216 | 0.636 |
| 113 | 17.91 | 0.1195 | 0.2655 | 0.5096 | 0.0396 | 0.522 |
| 114 | 18.00 | 0.1392 | 0.2933 | 0.5597 | 0.0276 | 0.496 |
| 115 | 18.15 | 0.1264 | 0.2546 | 0.4798 | 0.0096 | 0.602 |
| 116 | 18.25 | 0.1219 | 0.2457 | 0.4637 | 0.0334 | 0.570 |
| 117 | 18.34 | 0.1600 | 0.3285 | 0.6195 | 0.0330 | 0.440 |
| 118 | 18.50 | 0.1437 | 0.2820 | 0.5274 | 0.0267 | 0.516 |
| 119 | 18.57 | 0.1284 | 0.2536 | 0.4745 | 0.0207 | 0.580 |
| 120 | 18.66 | 0.1464 | 0.2976 | 0.5596 | 0.0049 | 0.526 |
| 121 | 18.78 | 0.1224 | 0.2439 | 0.4576 | 0.0254 | 0.591 |
| 122 | 18.87 | 0.1412 | 0.2712 | 0.5050 | 0.0218 | 0.543 |
| 123 | 19.15 | 0.1169 | 0.2404 | 0.4537 | 0.0306 | 0.587 |
| 124 | 19.20 | 0.1345 | 0.2953 | 0.5647 | 0.1125 | 0.390 |
| 125 | 19.61 | 0.1256 | 0.2409 | 0.4466 | 0.0218 | 0.606 |
| 126 | 19.70 | 0.1294 | 0.2664 | 0.5029 | 0.0188 | 0.558 |
| 127 | 21.46 | 0.2250 | 0.3857 | 0.6957 | 0.0566 | 0.360 |
| 128 | 21.97 | 0.2519 | 0.4377 | 0.7927 | 0.0333 | 0.338 |
| 129 | 22.10 | 0.2905 | 0.5837 | 1.0941 | 0.0042 | 0.271 |
| 130 | 22.73 | 0.2707 | 0.4487 | 0.8003 | 0.0162 | 0.342 |
| 131 | 22.91 | 0.2863 | 0.4658 | 0.8271 | 0.0036 | 0.339 |
| 132 | 23.32 | 0.2166 | 0.3624 | 0.6472 | 0.0000 | 0.439 |
| 133 | 23.87 | 0.2226 | 0.3715 | 0.6622 | 0.0184 | 0.408 |
| 134 | 23.99 | 0.2451 | 0.4010 | 0.7106 | 0.0062 | 0.391 |
| 135 | 24.72 | 0.2514 | 0.3895 | 0.6774 | 0.0149 | 0.394 |

Over the whole mesh at 300 K, with the branches numbered by frequency and the means weighted by heat capacity:

| Branch | Mean THz | Heat capacity (kJ/(m³ K)) | Mean speed (km/s) | Mean width (THz) | Particle conductivity (mW/(m K)) |
| --- | --- | --- | --- | --- | --- |
| 1 | 0.60 | 20.7 | 0.739 | 0.1254 | 37.6 |
| 2 | 0.84 | 21.1 | 0.485 | 0.0433 | 13.8 |
| 3 | 1.02 | 21.1 | 0.678 | 0.0749 | 17.7 |
| 4 | 1.17 | 21.3 | 0.459 | 0.1450 | 5.4 |
| 5 | 1.32 | 21.3 | 0.646 | 0.1132 | 8.2 |
| 6 | 1.43 | 21.2 | 0.383 | 0.1153 | 3.2 |
| 7 | 1.52 | 21.2 | 0.296 | 0.1531 | 1.0 |
| 8 | 1.65 | 21.2 | 0.494 | 0.0979 | 5.6 |
| 9 | 1.75 | 21.2 | 0.376 | 0.1091 | 2.4 |
| 10 | 1.86 | 21.2 | 0.395 | 0.0955 | 2.4 |
| 11 | 1.96 | 21.2 | 0.494 | 0.0851 | 7.3 |
| 12 | 2.03 | 21.2 | 0.410 | 0.1015 | 3.1 |
| 13 | 2.09 | 21.1 | 0.399 | 0.1403 | 2.6 |
| 14 | 2.16 | 21.1 | 0.460 | 0.1401 | 5.7 |
| 15 | 2.25 | 21.1 | 0.684 | 0.0745 | 13.4 |
| 16 | 2.35 | 21.1 | 0.670 | 0.0628 | 15.0 |
| 17 | 2.45 | 21.1 | 0.894 | 0.0655 | 30.9 |
| 18 | 2.57 | 21.0 | 0.627 | 0.0871 | 10.9 |
| 19 | 2.69 | 21.0 | 0.552 | 0.1019 | 8.0 |
| 20 | 2.80 | 21.0 | 0.647 | 0.1052 | 9.5 |
| 21 | 2.90 | 21.0 | 0.561 | 0.1098 | 7.5 |
| 22 | 3.00 | 20.9 | 0.536 | 0.0979 | 4.9 |
| 23 | 3.10 | 20.9 | 0.661 | 0.1009 | 12.1 |
| 24 | 3.23 | 20.9 | 0.988 | 0.0915 | 32.3 |
| 25 | 3.36 | 20.8 | 0.676 | 0.0998 | 9.7 |
| 26 | 3.49 | 20.8 | 0.932 | 0.0834 | 22.3 |
| 27 | 3.60 | 20.8 | 1.338 | 0.0808 | 47.6 |
| 28 | 3.73 | 20.7 | 1.509 | 0.0860 | 63.8 |
| 29 | 3.83 | 20.7 | 1.276 | 0.0939 | 35.7 |
| 30 | 3.97 | 20.6 | 1.193 | 0.0896 | 34.0 |
| 31 | 4.11 | 20.6 | 1.117 | 0.0974 | 36.8 |
| 32 | 4.24 | 20.5 | 1.510 | 0.0870 | 63.0 |
| 33 | 4.41 | 20.5 | 1.003 | 0.0882 | 21.7 |
| 34 | 4.55 | 20.4 | 0.970 | 0.0801 | 17.8 |
| 35 | 4.69 | 20.4 | 1.280 | 0.0839 | 56.3 |
| 36 | 4.83 | 20.3 | 0.816 | 0.0875 | 12.3 |
| 37 | 4.97 | 20.3 | 1.079 | 0.0830 | 42.8 |
| 38 | 5.20 | 20.1 | 1.827 | 0.0866 | 61.8 |
| 39 | 5.62 | 20.0 | 2.827 | 0.0899 | 196.8 |
| 40 | 5.87 | 19.8 | 1.738 | 0.1046 | 73.2 |
| 41 | 6.08 | 19.7 | 0.950 | 0.1139 | 15.0 |
| 42 | 6.23 | 19.7 | 0.981 | 0.1099 | 17.6 |
| 43 | 6.56 | 19.5 | 1.652 | 0.0978 | 51.6 |
| 44 | 6.73 | 19.4 | 1.573 | 0.1019 | 48.8 |
| 45 | 6.86 | 19.3 | 2.097 | 0.0945 | 128.2 |
| 46 | 7.10 | 19.2 | 0.530 | 0.1238 | 3.5 |
| 47 | 7.30 | 19.1 | 0.442 | 0.1303 | 2.2 |
| 48 | 7.44 | 19.0 | 0.405 | 0.1263 | 1.9 |
| 49 | 7.57 | 18.9 | 0.600 | 0.1292 | 4.1 |
| 50 | 7.75 | 18.8 | 0.436 | 0.1288 | 2.5 |
| 51 | 7.86 | 18.7 | 0.873 | 0.1115 | 13.2 |
| 52 | 8.00 | 18.7 | 0.518 | 0.1264 | 3.2 |
| 53 | 8.15 | 18.6 | 0.475 | 0.1244 | 2.5 |
| 54 | 8.28 | 18.5 | 0.491 | 0.1211 | 3.0 |
| 55 | 8.43 | 18.4 | 0.729 | 0.1294 | 6.9 |
| 56 | 8.60 | 18.3 | 0.515 | 0.1291 | 2.6 |
| 57 | 8.72 | 18.2 | 0.442 | 0.1290 | 2.0 |
| 58 | 8.86 | 18.1 | 0.429 | 0.1233 | 2.0 |
| 59 | 9.01 | 18.0 | 0.581 | 0.1257 | 3.8 |
| 60 | 9.13 | 17.9 | 0.455 | 0.1253 | 2.1 |
| 61 | 9.32 | 17.8 | 0.566 | 0.1291 | 2.9 |
| 62 | 9.47 | 17.7 | 0.529 | 0.1353 | 2.6 |
| 63 | 9.62 | 17.6 | 0.679 | 0.1398 | 4.1 |
| 64 | 9.82 | 17.4 | 0.830 | 0.1324 | 7.7 |
| 65 | 10.01 | 17.3 | 0.875 | 0.1280 | 7.5 |
| 66 | 10.16 | 17.2 | 0.765 | 0.1268 | 6.7 |
| 67 | 10.29 | 17.1 | 0.551 | 0.1373 | 3.3 |
| 68 | 10.46 | 17.0 | 0.573 | 0.1356 | 3.0 |
| 69 | 10.67 | 16.8 | 0.995 | 0.1205 | 10.8 |
| 70 | 10.91 | 16.7 | 0.881 | 0.1382 | 8.7 |
| 71 | 11.07 | 16.5 | 0.492 | 0.1435 | 2.5 |
| 72 | 11.19 | 16.4 | 0.437 | 0.1536 | 2.0 |
| 73 | 11.33 | 16.3 | 0.606 | 0.1520 | 2.9 |
| 74 | 11.50 | 16.2 | 0.718 | 0.1564 | 3.3 |
| 75 | 11.71 | 16.1 | 0.390 | 0.1748 | 1.0 |
| 76 | 11.93 | 15.9 | 0.637 | 0.1598 | 2.6 |
| 77 | 12.13 | 15.7 | 0.666 | 0.1721 | 3.1 |
| 78 | 12.32 | 15.6 | 0.681 | 0.1542 | 4.2 |
| 79 | 12.60 | 15.4 | 0.721 | 0.1793 | 3.3 |
| 80 | 12.99 | 15.1 | 0.274 | 0.1893 | 0.4 |
| 81 | 13.11 | 15.0 | 0.235 | 0.1945 | 0.3 |
| 82 | 13.27 | 14.9 | 0.625 | 0.2102 | 2.0 |
| 83 | 13.42 | 14.7 | 0.604 | 0.2253 | 1.7 |
| 84 | 13.61 | 14.6 | 0.813 | 0.2384 | 2.7 |
| 85 | 13.76 | 14.5 | 0.651 | 0.2553 | 1.7 |
| 86 | 13.97 | 14.3 | 0.659 | 0.2407 | 1.6 |
| 87 | 14.20 | 14.1 | 0.479 | 0.2549 | 0.8 |
| 88 | 14.38 | 14.0 | 0.267 | 0.3148 | 0.2 |
| 89 | 14.48 | 13.9 | 0.306 | 0.3597 | 0.3 |
| 90 | 14.58 | 13.8 | 0.346 | 0.3034 | 0.4 |
| 91 | 14.73 | 13.7 | 0.322 | 0.2525 | 0.3 |
| 92 | 14.87 | 13.6 | 0.368 | 0.2452 | 0.5 |
| 93 | 14.96 | 13.5 | 0.365 | 0.2318 | 0.5 |
| 94 | 15.07 | 13.4 | 0.409 | 0.2252 | 0.6 |
| 95 | 15.23 | 13.3 | 0.569 | 0.2288 | 1.2 |
| 96 | 15.37 | 13.2 | 0.519 | 0.2352 | 1.0 |
| 97 | 15.52 | 13.1 | 0.408 | 0.2862 | 0.6 |
| 98 | 15.64 | 13.0 | 0.526 | 0.2308 | 1.0 |
| 99 | 15.79 | 12.9 | 0.535 | 0.2431 | 1.2 |
| 100 | 15.98 | 12.7 | 0.443 | 0.2276 | 0.7 |
| 101 | 16.13 | 12.6 | 0.537 | 0.2529 | 0.9 |
| 102 | 16.33 | 12.4 | 0.762 | 0.2572 | 2.3 |
| 103 | 16.49 | 12.3 | 0.717 | 0.2582 | 1.8 |
| 104 | 16.68 | 12.2 | 0.563 | 0.3080 | 0.9 |
| 105 | 16.87 | 12.0 | 0.567 | 0.2583 | 1.1 |
| 106 | 17.00 | 11.9 | 0.539 | 0.2700 | 0.8 |
| 107 | 17.16 | 11.8 | 0.588 | 0.2475 | 1.1 |
| 108 | 17.33 | 11.7 | 0.633 | 0.2258 | 1.3 |
| 109 | 17.45 | 11.6 | 0.467 | 0.2404 | 0.7 |
| 110 | 17.56 | 11.5 | 0.474 | 0.2402 | 0.7 |
| 111 | 17.66 | 11.4 | 0.520 | 0.2875 | 0.7 |
| 112 | 17.83 | 11.3 | 0.720 | 0.2812 | 1.4 |
| 113 | 18.02 | 11.1 | 0.701 | 0.2989 | 1.2 |
| 114 | 18.16 | 11.0 | 0.358 | 0.3383 | 0.3 |
| 115 | 18.25 | 11.0 | 0.328 | 0.3515 | 0.2 |
| 116 | 18.35 | 10.9 | 0.320 | 0.3391 | 0.2 |
| 117 | 18.44 | 10.8 | 0.322 | 0.3098 | 0.3 |
| 118 | 18.51 | 10.8 | 0.253 | 0.3045 | 0.2 |
| 119 | 18.59 | 10.7 | 0.337 | 0.2961 | 0.3 |
| 120 | 18.72 | 10.6 | 0.375 | 0.2870 | 0.4 |
| 121 | 18.84 | 10.5 | 0.435 | 0.3036 | 0.5 |
| 122 | 19.03 | 10.4 | 0.490 | 0.2915 | 0.6 |
| 123 | 19.20 | 10.3 | 0.533 | 0.3436 | 0.7 |
| 124 | 19.48 | 10.1 | 0.923 | 0.3119 | 3.3 |
| 125 | 19.67 | 9.9 | 0.813 | 0.2645 | 2.1 |
| 126 | 19.96 | 9.7 | 1.870 | 0.2768 | 10.3 |
| 127 | 21.40 | 8.7 | 0.369 | 0.4283 | 0.2 |
| 128 | 21.99 | 8.3 | 0.854 | 0.4567 | 1.0 |
| 129 | 22.41 | 8.0 | 1.238 | 0.4499 | 2.2 |
| 130 | 22.76 | 7.8 | 0.610 | 0.4643 | 0.5 |
| 131 | 23.01 | 7.7 | 0.544 | 0.4300 | 0.6 |
| 132 | 23.44 | 7.4 | 0.491 | 0.4305 | 0.3 |
| 133 | 23.90 | 7.1 | 0.550 | 0.4249 | 0.4 |
| 134 | 24.19 | 7.0 | 0.801 | 0.4329 | 0.8 |
| 135 | 24.81 | 6.6 | 1.118 | 0.4642 | 1.2 |

The heat capacity comes to 2.18 MJ/(m³ K), and the last column to 1.52 W/(m K). The mean mode moves at 0.72 km/s and has a width of 0.16 THz, against a mean spacing between branches of 25.51/135 = 0.19 THz. Weighted by the particle conductivity, the median speed is 2.89 km/s, the median lifetime 2.4 ps and the median mean free path 6.7 nm.

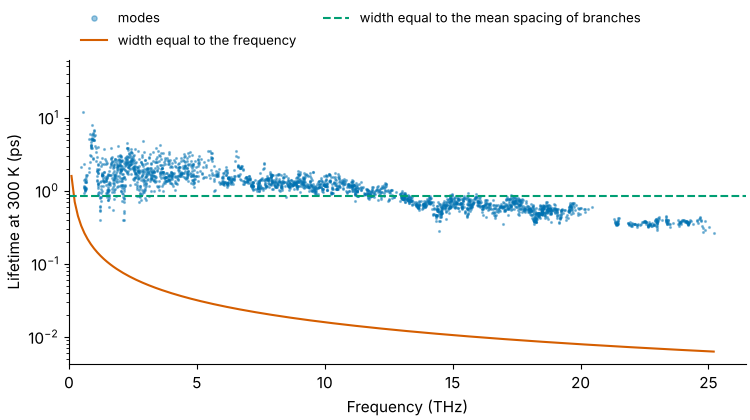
The lifetimes at 300 K of 2,500 modes of S10, picked at random from the mesh's distinct wave vectors. Modes below the dashed line overlap their neighbours, as do some above it where branches crowd. Below the solid line a mode would hardly oscillate, and none of those drawn lies there.

#### The conductivity

Conductivities are in W/(m K). x, y and z are the Cartesian axes in which the conventional cell's unit vectors are a = (1.000, 0.000, 0.001), b = (0.409, 0.913, 0.000), c = (0.152, −0.024, 0.988).

| T (K) | xx | yy | zz | yz | xz | xy | Mean as particles | Mean between branches | Mean in total | Width ÷ frequency, capped at 100%, mean by heat capacity |
| --- | --- | --- | --- | --- | --- | --- | --- | --- | --- | --- |
| 50 | 1.874 | 4.788 | 1.794 | 0.040 | −0.501 | 1.655 | 2.759 | 0.060 | 2.819 | 0.8% |
| 100 | 2.116 | 6.579 | 1.775 | 0.204 | −0.726 | 2.552 | 3.283 | 0.208 | 3.490 | 1.2% |
| 150 | 1.853 | 5.719 | 1.609 | 0.212 | −0.692 | 2.214 | 2.689 | 0.371 | 3.060 | 1.6% |
| 200 | 1.639 | 4.895 | 1.505 | 0.211 | −0.649 | 1.863 | 2.163 | 0.517 | 2.680 | 1.9% |
| 300 | 1.398 | 3.898 | 1.406 | 0.210 | −0.595 | 1.425 | 1.516 | 0.718 | 2.234 | 2.6% |
| 400 | 1.267 | 3.345 | 1.350 | 0.208 | −0.560 | 1.180 | 1.160 | 0.827 | 1.987 | 3.4% |
| 500 | 1.180 | 2.985 | 1.306 | 0.204 | −0.532 | 1.022 | 0.938 | 0.886 | 1.824 | 4.1% |
| 600 | 1.116 | 2.727 | 1.268 | 0.200 | −0.509 | 0.909 | 0.786 | 0.917 | 1.704 | 4.9% |
| 750 | 1.044 | 2.446 | 1.220 | 0.192 | −0.478 | 0.788 | 0.632 | 0.938 | 1.570 | 6.1% |
| 900 | 0.992 | 2.241 | 1.179 | 0.185 | −0.453 | 0.700 | 0.529 | 0.942 | 1.470 | 7.3% |

At 300 K the principal values are 0.371, 1.79 and 4.54, and the terms between branches give 32% of the mean. From 300 to 600 K the mean goes as T to the power −0.39, where particles with a classical heat capacity would give −1. The value at 50 K hangs on few modes, and is the least sure.

With the heat capacity C, the mean conductivity gives the diffusivity κ/C, which sets how fast a change of temperature spreads, and the effusivity √(κC), which sets how much heat a surface takes up.

| T (K) | κ (W/(m K)) | C (MJ/(m³ K)) | Diffusivity (mm²/s) | Effusivity (W √s/(m² K)) |
| --- | --- | --- | --- | --- |
| 100 | 3.49 | 0.952 | 3.66 | 1820 |
| 300 | 2.23 | 2.18 | 1.03 | 2210 |
| 600 | 1.70 | 2.66 | 0.641 | 2130 |

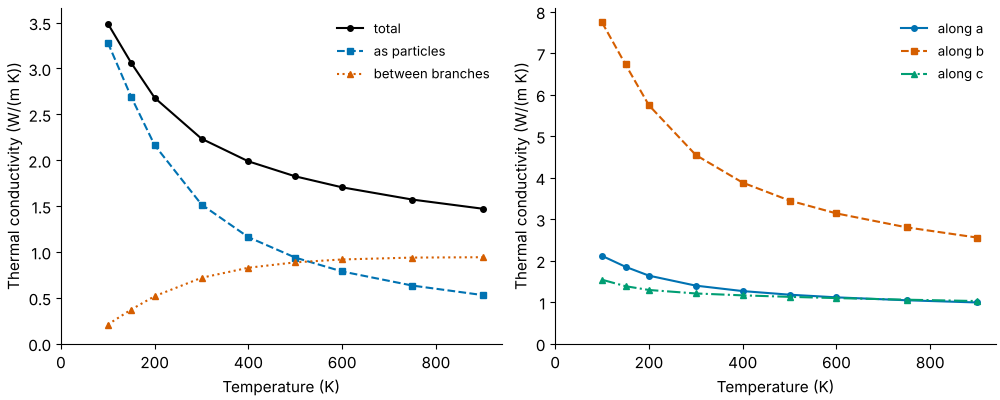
The lattice's thermal conductivity of S10, from the first run (on a mesh, with Lorentzian lines), as the mean over directions with its two parts (left), and in total along the conventional cell's axes (right).

#### Which phonons carry it

| Frequency (THz) | Particle conductivity at 300 K (mW/(m K)) |
| --- | --- |
| 0.00 to 1.27 | 77.8 |
| 1.27 to 2.55 | 101.3 |
| 2.55 to 3.82 | 188.3 |
| 3.82 to 5.10 | 387.9 |
| 5.10 to 6.37 | 342.6 |
| 6.37 to 7.65 | 230.5 |
| 7.65 to 8.92 | 38.5 |
| 8.92 to 10.20 | 36.0 |
| 10.20 to 11.47 | 35.1 |
| 11.47 to 12.75 | 16.3 |
| 12.75 to 14.02 | 10.6 |
| 14.02 to 15.29 | 5.2 |
| 15.29 to 16.57 | 9.2 |
| 16.57 to 17.84 | 8.5 |
| 17.84 to 19.12 | 5.0 |
| 19.12 to 20.39 | 14.7 |
| 20.39 to 21.67 | 1.8 |
| 21.67 to 22.94 | 3.7 |
| 22.94 to 24.22 | 1.6 |
| 24.22 to 25.49 | 1.6 |

| Mean free path up to (nm) | Share of the particle conductivity |
| --- | --- |
| 0.24 | 0.4% |
| 0.48 | 2.1% |
| 0.96 | 7.3% |
| 1.9 | 16.4% |
| 3.9 | 31.3% |
| 7.7 | 55.2% |
| 15 | 87.9% |

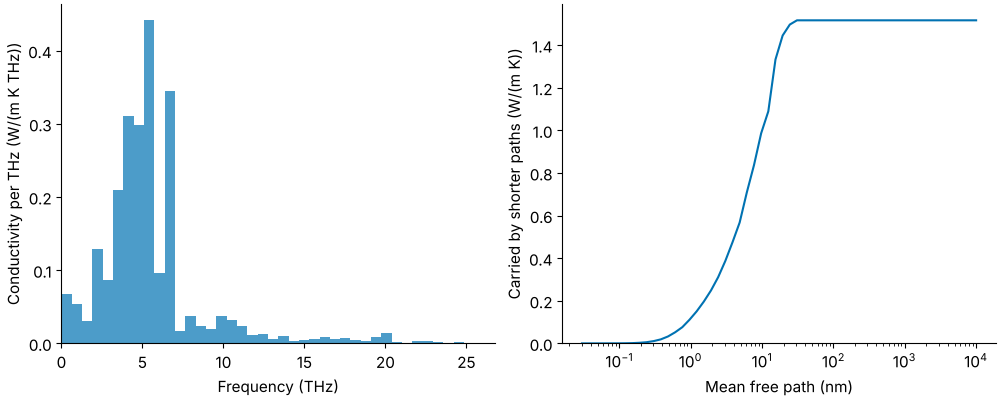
Which phonons of S10 carry the particle part of the conductivity at 300 K, by frequency (left) and accumulated over mean free path (right). Half of it comes from under 5.1 THz, and half from paths shorter than 6.7 nm.

Walls a distance L apart add a rate of about v/L to each mode. This is the mean conductivity with them, taking the terms between branches as unchanged, beside that of an isotopically pure crystal.

| T (K) | Large crystal | L = 10 nm | L = 30 nm | L = 100 nm | L = 1,000 nm | No isotopes |
| --- | --- | --- | --- | --- | --- | --- |
| 100 | 3.49 | 1.31 | 2.05 | 2.80 | 3.40 | 3.56 |
| 300 | 2.23 | 1.65 | 1.94 | 2.12 | 2.22 | 2.25 |
| 600 | 1.70 | 1.51 | 1.62 | 1.68 | 1.70 | 1.71 |

#### Convergence

At 300 K, as means over directions in W/(m K):

| Run | Wave vectors | Range of the constants (Å) | As particles | Between branches | Total |
| --- | --- | --- | --- | --- | --- |
| Main | 100 | 5.25 | 1.516 | 0.718 | 2.234 |
| Coarser mesh | 36 | 5.25 | 1.638 | 0.708 | 2.346 |
| Coarser mesh and shorter range | 36 | 4.30 | 1.554 | 0.712 | 2.266 |

The runs' differences give an error bar on the mean at 300 K. Where the finer mesh gives more, what a mesh misses is taken to go as its spacing.

| Source | Arithmetic | Change (W/(m K)) |
| --- | --- | --- |
| Mesh | 2.346 − 2.234 | 0.112 |
| Range of the constants | 2.266 − 2.346 | −0.080 |

The root of the sum of their squares is 0.138 W/(m K).

A finite mesh misses the longest sound waves, and relaxation times treat collisions that keep the crystal momentum as if they resisted the flow. Both tend to make the value too low, and leaving out four-phonon scattering and defects makes it too high.

### The polymorph's values

At 300 K the mean is 2.23 ± 0.14 W/(m K). That bar is the mean's alone, and covers the mesh and the range of the third-order constants, but those constants weren't tested against DFT for S10. It doesn't cover the harmonic supercell's size, four-phonon scattering, the shift of frequencies with temperature or defects, which may matter more.

At 300 K S10 conducts 1.40, 4.54 and 1.21 W/(m K) along its conventional axes a, b and c. Half of its particle part comes from mean free paths under 6.7 nm, and grains of 30 nm would bring the mean down to 1.94 W/(m K).

With the force constants interpolated between the supercell's own wave vectors, S10 has imaginary modes down to 0.53i THz, which are left out of any sum that meets them. At q = (−1/12, 1/6, 1/12) in the conventional cell's reciprocal axes, interpolation gives 0.52i THz, and a supercell that holds that wave vector gives 0.36 THz. So that mode is an artefact of the interpolation. False softness tends to overstate the atoms' thermal motion, and makes other values that hang on the lowest modes less sure. For Tl in S10 45% of the rms force isn't harmonic at 300 K, so that element's motion is rough from there. No separate long-range electric term is added to the phonons, so the splitting of longitudinal from transverse optical modes is missing at Γ and rough near it. The values are for a perfect crystal, and assume that the phase survives at each temperature.

The mesh misses the longest sound waves, which its part of the bar doesn't cover. In other structures that left the conductivity too low as a rule, most of all when cold.

Further known sources of error: the mesh of k-points or wave vectors.

## Inelastic neutron scattering of polymorph S10

The phonons here are calculated in the learned interatomic potential that was used for the structure search.

A neutron that creates a phonon loses that phonon's energy, so the scattering at each momentum transfer Q maps the spectrum. For one mode of angular frequency ω and eigenvector e, the strength is |Σ b·exp(−Q·U·Q/2)·(Q·e)/√m|²·(n + 1)·ħ/(2ω). Σ runs over the primitive cell's N atoms, b is the natural element's coherent scattering length in pymatgen's table, U the atom's mean square displacement, m its mass and n the mode's occupation. The dynamical matrix is taken at Q with the atoms' positions in its phases, so e already holds the phase factor through which the atoms interfere. S(Q, E) is the sum of the strengths in an energy bin, averaged over the directions of Q, and divided by N and by the bin's width. Modes under 0.1 THz are left out.

### Polymorph S10

The phonons are the learned potential's, from a supercell of 3240 atoms. In each of 40 shells of Q, 0.25 1/Å thick, 100 vectors were drawn at random. The table gives S(Q, E) in thousandths of fm² per meV and atom, averaged over ranges of Q in 1/Å. Empty rows are skipped. Below the optical modes the scattering comes from few of the vectors, and is the least sure. Warming fills the low modes, but its thermal factor also weakens every one-phonon line, so the warm spectrum can lie under the cold one at high energies.

| Energy (meV) | 20 K, Q 0 to 2 | 20 K, Q 2 to 4 | 20 K, Q 4 to 6 | 20 K, Q 6 to 8 | 20 K, Q 8 to 10 | 300 K, Q 2 to 10 |
| --- | --- | --- | --- | --- | --- | --- |
| 0.0 to 2.6 | 1.0 | 10.2 | 23.0 | 51.5 | 65.2 | 168.6 |
| 2.6 to 5.2 | 2.6 | 25.0 | 61.1 | 119.8 | 164.1 | 259.9 |
| 5.2 to 7.8 | 2.6 | 24.6 | 62.8 | 118.4 | 169.6 | 208.5 |
| 7.8 to 10.5 | 2.7 | 22.0 | 57.9 | 108.9 | 158.8 | 152.9 |
| 10.5 to 13.1 | 1.7 | 17.6 | 45.5 | 82.8 | 115.5 | 110.4 |
| 13.1 to 15.7 | 1.2 | 13.0 | 28.9 | 59.7 | 89.4 | 75.0 |
| 15.7 to 18.3 | 0.9 | 10.1 | 22.5 | 47.9 | 68.2 | 55.5 |
| 18.3 to 20.9 | 0.7 | 8.2 | 17.6 | 37.4 | 52.7 | 39.6 |
| 20.9 to 23.5 | 0.3 | 3.9 | 8.5 | 16.1 | 23.8 | 16.9 |
| 23.5 to 26.1 | 0.6 | 8.6 | 20.0 | 40.7 | 56.0 | 36.9 |
| 26.1 to 28.7 | 0.5 | 5.0 | 13.4 | 23.6 | 34.0 | 21.3 |
| 28.7 to 31.4 | 0.7 | 11.3 | 30.1 | 55.0 | 80.7 | 47.1 |
| 31.4 to 34.0 | 0.7 | 12.1 | 30.2 | 55.9 | 81.4 | 46.9 |
| 34.0 to 36.6 | 0.8 | 11.0 | 25.0 | 49.8 | 67.4 | 38.2 |
| 36.6 to 39.2 | 1.0 | 9.5 | 24.3 | 44.2 | 66.0 | 34.7 |
| 39.2 to 41.8 | 0.9 | 7.6 | 19.9 | 36.8 | 51.8 | 27.4 |
| 41.8 to 44.4 | 0.9 | 6.3 | 17.3 | 30.6 | 45.5 | 22.5 |
| 44.4 to 47.0 | 1.3 | 7.8 | 20.4 | 35.4 | 53.5 | 25.8 |
| 47.0 to 49.6 | 1.1 | 6.3 | 15.2 | 27.5 | 39.2 | 19.1 |
| 49.6 to 52.3 | 1.0 | 5.3 | 13.8 | 23.2 | 34.5 | 16.8 |
| 52.3 to 54.9 | 1.1 | 5.6 | 14.4 | 24.9 | 38.1 | 18.1 |
| 54.9 to 57.5 | 0.8 | 6.0 | 16.5 | 30.1 | 42.5 | 20.8 |
| 57.5 to 60.1 | 0.8 | 6.1 | 14.9 | 28.2 | 41.2 | 19.4 |
| 60.1 to 62.7 | 0.9 | 8.5 | 22.7 | 38.4 | 59.2 | 27.4 |
| 62.7 to 65.3 | 0.7 | 7.1 | 18.5 | 31.7 | 49.8 | 22.7 |
| 65.3 to 67.9 | 0.6 | 5.2 | 14.8 | 24.4 | 37.2 | 17.3 |
| 67.9 to 70.5 | 0.7 | 5.4 | 13.6 | 24.4 | 38.1 | 17.1 |
| 70.5 to 73.2 | 1.2 | 6.4 | 17.5 | 32.1 | 47.9 | 21.5 |
| 73.2 to 75.8 | 1.2 | 5.7 | 16.0 | 27.7 | 44.2 | 18.9 |
| 75.8 to 78.4 | 1.7 | 7.4 | 20.2 | 35.7 | 60.4 | 24.8 |
| 78.4 to 81.0 | 0.8 | 3.4 | 9.0 | 17.1 | 27.8 | 11.5 |
| 81.0 to 83.6 | 0.5 | 2.0 | 5.7 | 10.0 | 16.9 | 6.9 |
| 83.6 to 86.2 | 0.0 | 0.1 | 0.3 | 0.5 | 1.1 | 0.4 |
| 86.2 to 88.8 | 0.2 | 1.1 | 2.7 | 5.5 | 8.0 | 3.6 |
| 88.8 to 91.4 | 0.3 | 1.2 | 2.9 | 5.4 | 8.0 | 3.6 |
| 91.4 to 94.1 | 0.5 | 1.8 | 4.8 | 8.8 | 12.3 | 5.7 |
| 94.1 to 96.7 | 0.6 | 2.1 | 5.6 | 10.1 | 15.1 | 6.7 |
| 96.7 to 99.3 | 0.4 | 1.8 | 4.7 | 8.4 | 12.5 | 5.4 |
| 99.3 to 101.9 | 0.4 | 1.4 | 3.6 | 6.7 | 9.2 | 4.1 |
| 101.9 to 104.5 | 0.2 | 0.7 | 2.4 | 3.5 | 5.7 | 2.4 |
| 104.5 to 107.1 | 0.0 | 0.0 | 0.0 | 0.2 | 0.4 | 0.1 |

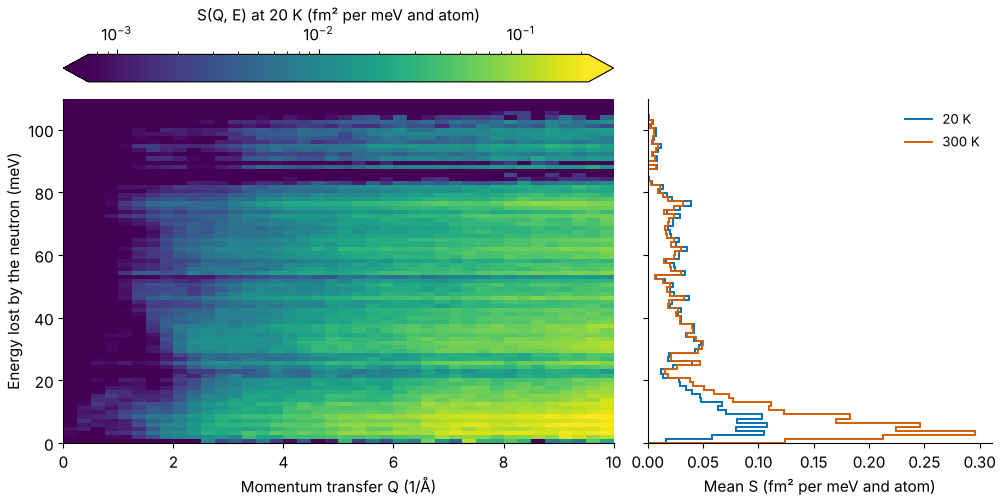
The coherent one-phonon scattering by a powder of S10 at 20 K (left, on a logarithmic scale), and its mean over Q from 2 to 10 1/Å at two temperatures (right). The speckle comes from sampling 100 vectors in each shell of Q.

These are the peaks of the mean spectrum at 20 K. A peak is a bin, 1.31 meV wide, that stands over three combined standard errors above the dip between it and any higher one. The search starts after the first bin that lies wholly above 0.1 THz, and at most the ten highest are listed.

| Energy (meV) | THz | S (fm² per meV and atom) | Standard error of S over ten batches of directions |
| --- | --- | --- | --- |
| 3.3 | 0.79 | 0.1053 | ±0.0023 |
| 5.9 | 1.42 | 0.1075 | ±0.0013 |
| 8.5 | 2.05 | 0.1028 | ±0.0014 |
| 25.5 | 6.16 | 0.0403 | ±0.0006 |
| 32.0 | 7.74 | 0.0478 | ±0.0006 |
| 35.9 | 8.69 | 0.0418 | ±0.0007 |
| 46.4 | 11.21 | 0.0371 | ±0.0005 |
| 54.2 | 13.11 | 0.0341 | ±0.0007 |
| 62.1 | 15.00 | 0.0357 | ±0.0004 |
| 76.4 | 18.48 | 0.0395 | ±0.0009 |

### Limits

As a test, six supercells were drawn from the harmonic phonons' own distribution of displacements, with zero-point motion. This is the rms force that the harmonic constants miss in them, as a share of the whole, at the first of 100, 300 and 600 K where it passes 40%. The test's supercell is smaller than the phonons', and has harmonic constants of its own. A large share need not shift an element's mean frequency much.

| T (K) | All atoms of S10 | Li | O | Rb | Ag | Sb | Tl |
| --- | --- | --- | --- | --- | --- | --- | --- |
| 300 | 20% | 33% | 19% | 26% | 43% | 19% | 45% |

The bars cover the sampling alone. Incoherent scattering, absorption, scattering by several phonons and the modes' widths are left out, as is which Q and E an instrument can reach. With the force constants interpolated between the supercell's own wave vectors, S10 has imaginary modes down to 0.53i THz, which are left out of any sum that meets them. At q = (−1/12, 1/6, 1/12) in the conventional cell's reciprocal axes, interpolation gives 0.52i THz, and a supercell that holds that wave vector gives 0.36 THz. So that mode is an artefact of the interpolation. False softness tends to overstate the atoms' thermal motion, and makes other values that hang on the lowest modes less sure. For Tl in S10 45% of the rms force isn't harmonic at 300 K, so that element's motion is rough from there. No separate long-range electric term is added to the phonons, so the splitting of longitudinal from transverse optical modes is missing at Γ and rough near it.

## Powder patterns and thermal motion of polymorph S10

DFT here is VASP in r²SCAN+rVV10.

The phonons here are calculated in the learned interatomic potential that was used for the structure search.

A powder pattern is how a laboratory would recognise the phase. The lines' places follow from the cell by Bragg's law, λ = 2d sin θ, and their strengths from the structure factor F = Σ f·exp(−2π² g·U·g)·exp(2πi g·r), summed over the atoms. Here g is the reciprocal vector of length 1/d, r an atom's place, U its tensor of mean square displacements, and f its scattering strength. For X-rays f starts at the atomic number and falls with sin θ/λ, and for neutrons it's a fixed length, which doesn't grow with the atomic number. Both come from standard tables for neutral, natural atoms. The wavelength is set to λ = 1.5406 Å (copper Kα₁) throughout.

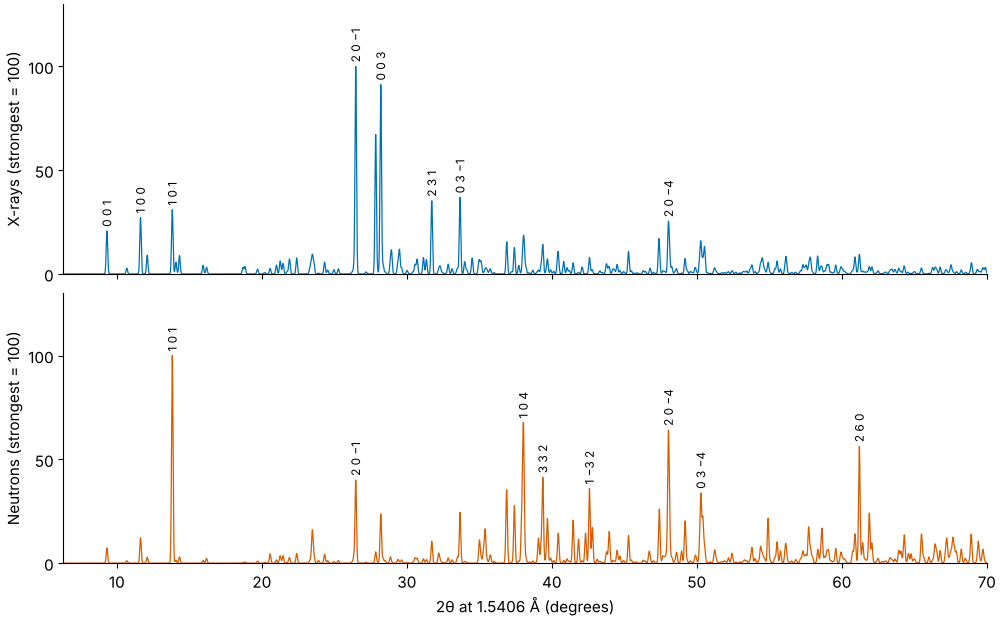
The calculated powder pattern of S10, for X-rays (top) and neutrons (bottom). Lines are given a full width of 0.12°, and some strong peaks are labelled, in the conventional cell of S10, by the reflection that adds the most at their top.

### Polymorph S10

DFT's static cell, in P1, has a = 8.401, b = 9.074 and c = 9.555 Å, with α = 87.6°, β = 81.5° and γ = 65.6°. The thermal strain comes from the learned potential's phonons in twelve strained cells. To first order it is the elastic compliance times Σ E·γ/V, where E is a mode's energy with its zero-point part, γ its Grüneisen tensor and V the volume. At 300 K that gives 0.64%, 0.33% and 0.44% along a, b and c. The cell then has a = 8.455, b = 9.104 and c = 9.597 Å, with α = 87.3°, β = 81.3° and γ = 65.3°, which is 1.2% larger in volume. The fractional coordinates are left as DFT's.

#### Thermal motion

An atom of mass m has U = Σ E·e·e*/(m·ω²), averaged over the mesh's wave vectors and summed over the branches, where E is a mode's energy with its zero-point part and e the atom's part of its eigenvector. These come from the learned potential's harmonic phonons, on a mesh of 8×8×6. A finite mesh misses a little of the longest waves' motion. At 300 K the distinct sites have the following, in Å², with B = 8π²U for the mean.

| Element and Wyckoff letter | x | y | z | Least U | Middle | Greatest | Mean U | B |
| --- | --- | --- | --- | --- | --- | --- | --- | --- |
| Li a | 0.0076 | 0.9838 | 0.2448 | 0.0091 | 0.0099 | 0.0166 | 0.0119 | 0.94 |
| Li a | 0.6140 | 0.4625 | 0.6204 | 0.0095 | 0.0107 | 0.0167 | 0.0123 | 0.97 |
| O a | 0.8368 | 0.0503 | 0.4169 | 0.0053 | 0.0063 | 0.0086 | 0.0067 | 0.53 |
| O a | 0.2232 | 0.9537 | 0.5494 | 0.0052 | 0.0072 | 0.0129 | 0.0084 | 0.67 |
| O a | 0.8930 | 0.2043 | 0.1948 | 0.0041 | 0.0073 | 0.0139 | 0.0084 | 0.67 |
| O a | 0.5376 | 0.3284 | 0.5331 | 0.0044 | 0.0073 | 0.0149 | 0.0089 | 0.70 |
| O a | 0.8224 | 0.0765 | 0.9602 | 0.0050 | 0.0071 | 0.0086 | 0.0069 | 0.55 |
| O a | 0.2078 | 0.6178 | 0.5541 | 0.0053 | 0.0070 | 0.0114 | 0.0079 | 0.62 |
| O a | 0.1380 | 0.2893 | 0.0295 | 0.0052 | 0.0073 | 0.0085 | 0.0070 | 0.55 |
| O a | 0.5653 | 0.1571 | 0.2747 | 0.0052 | 0.0083 | 0.0105 | 0.0080 | 0.63 |
| O a | 0.4015 | 0.2065 | 0.7683 | 0.0053 | 0.0069 | 0.0103 | 0.0075 | 0.59 |
| O a | 0.8161 | 0.3906 | 0.4418 | 0.0054 | 0.0070 | 0.0088 | 0.0071 | 0.56 |
| O a | 0.2273 | 0.2732 | 0.5500 | 0.0052 | 0.0070 | 0.0108 | 0.0077 | 0.61 |
| O a | 0.8808 | 0.5443 | 0.1920 | 0.0042 | 0.0089 | 0.0180 | 0.0104 | 0.82 |
| O a | 0.4036 | 0.5344 | 0.7590 | 0.0053 | 0.0065 | 0.0094 | 0.0071 | 0.56 |
| O a | 0.8188 | 0.4064 | 0.9466 | 0.0053 | 0.0074 | 0.0104 | 0.0077 | 0.61 |
| O a | 0.5309 | 0.6575 | 0.5327 | 0.0043 | 0.0077 | 0.0193 | 0.0104 | 0.82 |
| O a | 0.1379 | 0.6160 | 0.0207 | 0.0052 | 0.0073 | 0.0088 | 0.0071 | 0.56 |
| O a | 0.5687 | 0.4912 | 0.2689 | 0.0053 | 0.0083 | 0.0111 | 0.0082 | 0.65 |
| O a | 0.0689 | 0.8262 | 0.7830 | 0.0044 | 0.0086 | 0.0124 | 0.0085 | 0.67 |
| O a | 0.8255 | 0.7167 | 0.4364 | 0.0055 | 0.0067 | 0.0090 | 0.0071 | 0.56 |
| O a | 0.0683 | 0.4875 | 0.7793 | 0.0045 | 0.0079 | 0.0108 | 0.0077 | 0.61 |
| O a | 0.8933 | 0.8617 | 0.1957 | 0.0042 | 0.0067 | 0.0146 | 0.0085 | 0.67 |
| O a | 0.4009 | 0.8617 | 0.7677 | 0.0053 | 0.0075 | 0.0113 | 0.0080 | 0.63 |
| O a | 0.8177 | 0.7434 | 0.9434 | 0.0052 | 0.0073 | 0.0102 | 0.0076 | 0.60 |
| O a | 0.5546 | 0.9923 | 0.5434 | 0.0044 | 0.0094 | 0.0207 | 0.0115 | 0.91 |
| O a | 0.1344 | 0.9497 | 0.0438 | 0.0053 | 0.0066 | 0.0087 | 0.0069 | 0.54 |
| O a | 0.5618 | 0.8301 | 0.2780 | 0.0052 | 0.0087 | 0.0108 | 0.0082 | 0.65 |
| O a | 0.0854 | 0.1485 | 0.7870 | 0.0045 | 0.0082 | 0.0121 | 0.0083 | 0.65 |
| Rb a | 0.4786 | 0.3183 | 0.0086 | 0.0124 | 0.0124 | 0.0245 | 0.0164 | 1.30 |
| Rb a | 0.2261 | 0.1423 | 0.2992 | 0.0098 | 0.0164 | 0.0298 | 0.0187 | 1.47 |
| Rb a | 0.4900 | 0.7147 | 0.0160 | 0.0113 | 0.0144 | 0.0261 | 0.0173 | 1.36 |
| Ag a | 0.9245 | 0.3616 | 0.6507 | 0.0079 | 0.0157 | 0.0333 | 0.0190 | 1.50 |
| Ag a | 0.8593 | 0.7224 | 0.6724 | 0.0092 | 0.0229 | 0.0343 | 0.0222 | 1.75 |
| Sb a | 0.9860 | 0.1796 | 0.9890 | 0.0031 | 0.0038 | 0.0075 | 0.0048 | 0.38 |
| Sb a | 0.6913 | 0.2749 | 0.3487 | 0.0030 | 0.0039 | 0.0076 | 0.0048 | 0.38 |
| Sb a | 0.3042 | 0.4088 | 0.6579 | 0.0031 | 0.0040 | 0.0081 | 0.0051 | 0.40 |
| Sb a | 0.9749 | 0.5137 | 0.9875 | 0.0031 | 0.0040 | 0.0074 | 0.0048 | 0.38 |
| Sb a | 0.6888 | 0.6095 | 0.3526 | 0.0030 | 0.0040 | 0.0086 | 0.0052 | 0.41 |
| Sb a | 0.2986 | 0.7494 | 0.6560 | 0.0030 | 0.0039 | 0.0087 | 0.0052 | 0.41 |
| Sb a | 0.9779 | 0.8454 | 0.9876 | 0.0030 | 0.0040 | 0.0076 | 0.0048 | 0.38 |
| Sb a | 0.6932 | 0.9387 | 0.3555 | 0.0030 | 0.0040 | 0.0084 | 0.0052 | 0.41 |
| Sb a | 0.3238 | 0.0670 | 0.6646 | 0.0030 | 0.0040 | 0.0099 | 0.0056 | 0.44 |
| Tl a | 0.7901 | 0.0819 | 0.6850 | 0.0090 | 0.0193 | 0.0688 | 0.0324 | 2.55 |
| Tl a | 0.1418 | 0.5681 | 0.3040 | 0.0100 | 0.0153 | 0.0343 | 0.0198 | 1.57 |

| T (K) | Mean U of Li | Mean U of O | Mean U of Rb | Mean U of Ag | Mean U of Sb | Mean U of Tl |
| --- | --- | --- | --- | --- | --- | --- |
| 0 | 0.0059 | 0.0030 | 0.0026 | 0.0024 | 0.0009 | 0.0020 |
| 100 | 0.0071 | 0.0041 | 0.0062 | 0.0072 | 0.0019 | 0.0089 |
| 200 | 0.0093 | 0.0059 | 0.0118 | 0.0138 | 0.0035 | 0.0175 |
| 300 | 0.0121 | 0.0081 | 0.0175 | 0.0206 | 0.0051 | 0.0261 |
| 400 | 0.0151 | 0.0103 | 0.0232 | 0.0273 | 0.0067 | 0.0348 |
| 600 | 0.0216 | 0.0150 | 0.0347 | 0.0409 | 0.0100 | 0.0521 |
| 900 | 0.0316 | 0.0221 | 0.0520 | 0.0614 | 0.0149 | 0.0781 |

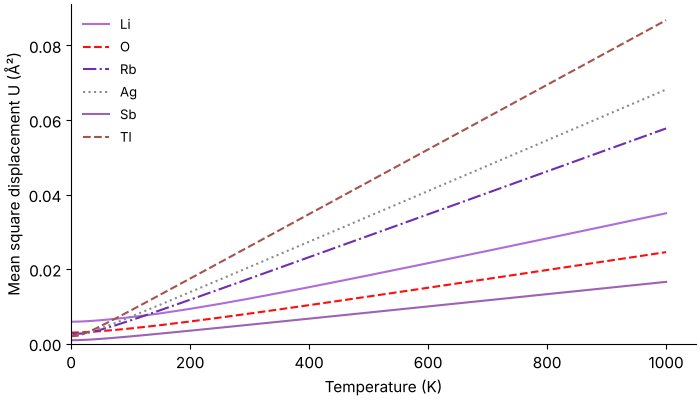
The harmonic mean square displacement along one direction in S10, averaged over directions and over each element's atoms. What remains at 0 K is zero-point motion.

#### The strongest X-ray line, worked through

For 2 0 −1, d = 3.3637 Å, so 2θ = 26.48° and sin θ/λ = 0.1486 per Å. Each element's sum is over its atoms in the calculated cell of 45, and holds their phases and thermal factors.

| Element | f (electrons) | Sum, real part | Imaginary part |
| --- | --- | --- | --- |
| Li | 1.91 | −0.642 | −1.588 |
| O | 6.49 | −0.851 | −0.521 |
| Rb | 31.73 | 2.428 | 0.257 |
| Ag | 41.24 | 1.217 | 1.195 |
| Sb | 44.14 | 8.692 | −0.747 |
| Tl | 73.02 | 1.704 | −0.692 |

Adding f times each sum gives |F| = 629.4 electrons. The line's strength is |F|² times the number of equivalent reflections, 2, times the Lorentz and polarisation factor (1 + cos²2θ)/(sin²θ·cos θ) = 35.3. Neutrons have the same form without the factor 1 + cos²2θ.

#### Lines

From 2θ = 3.1° to 70°, 251 distinct reflections reach 1% of the strongest for X-rays or for neutrons. These are the 150 strongest. Reflections that overlap are listed apart.

| h k l | d (Å) | 2θ (°) | Equivalents | X-ray F (electrons) | X-ray strength (strongest = 100) | Neutron F (fm) | Neutron strength (strongest = 100) |
| --- | --- | --- | --- | --- | --- | --- | --- |
| 0 0 1 | 9.4853 | 9.32 | 2 | 98.2 | 20.7 | 12.9 | 7.3 |
| 0 1 0 | 8.2713 | 10.69 | 2 | 41.1 | 2.7 | 5.9 | 1.2 |
| 1 0 0 | 7.6013 | 11.63 | 2 | 140.8 | 27.2 | 20.8 | 12.2 |
| 1 1 0 | 7.3118 | 12.09 | 2 | 84.4 | 9.0 | 10.4 | 2.8 |
| 1 0 1 | 6.4014 | 13.82 | 2 | 179.0 | 31.0 | 70.6 | 100.0 |
| 0 1 −1 | 6.2876 | 14.07 | 2 | 77.8 | 5.6 | 8.7 | 1.5 |
| 0 1 1 | 6.1817 | 14.32 | 2 | 89.6 | 7.2 | 11.1 | 2.3 |
| 1 0 −1 | 5.5521 | 15.95 | 2 | 75.9 | 4.2 | 9.2 | 1.3 |
| 1 1 −1 | 5.4717 | 16.19 | 2 | 68.4 | 3.3 | 12.6 | 2.3 |
| 0 0 2 | 4.7426 | 18.69 | 2 | 77.4 | 3.1 | 4.8 | 0.3 |
| 1 −1 0 | 4.7066 | 18.84 | 2 | 83.2 | 3.6 | 7.3 | 0.6 |
| 1 0 2 | 4.3141 | 20.57 | 2 | 79.1 | 2.7 | 22.1 | 4.5 |
| 1 1 2 | 4.2257 | 21.01 | 2 | 102.0 | 4.3 | 13.3 | 1.6 |
| 2 1 0 | 4.1737 | 21.27 | 2 | 99.5 | 4.0 | 15.6 | 2.1 |
| 0 2 0 | 4.1356 | 21.47 | 2 | 104.0 | 4.2 | 19.3 | 3.1 |
| −1 1 1 | 4.0584 | 21.88 | 2 | 88.2 | 2.9 | 13.9 | 1.6 |
| 2 1 1 | 4.0515 | 21.92 | 2 | 112.1 | 4.7 | 12.9 | 1.3 |
| 1 2 −1 | 3.9654 | 22.40 | 2 | 146.7 | 7.7 | 24.5 | 4.7 |
| 2 0 0 | 3.8007 | 23.39 | 2 | 112.2 | 4.1 | 15.3 | 1.7 |
| 1 0 −2 | 3.7850 | 23.49 | 2 | 159.3 | 8.2 | 46.5 | 15.4 |
| 0 2 1 | 3.7674 | 23.60 | 2 | 107.7 | 3.7 | 20.2 | 2.9 |
| 2 2 0 | 3.6559 | 24.33 | 2 | 138.3 | 5.8 | 25.6 | 4.3 |
| 1 2 2 | 3.3805 | 26.34 | 2 | 106.1 | 2.9 | 22.2 | 2.8 |
| 2 0 −1 | 3.3637 | 26.48 | 2 | 629.4 | 100.0 | 84.1 | 39.9 |
| 2 0 2 | 3.2007 | 27.85 | 2 | 544.4 | 67.2 | 32.5 | 5.4 |
| 0 0 3 | 3.1618 | 28.20 | 2 | 635.8 | 89.3 | 66.9 | 22.4 |
| 0 2 −2 | 3.1438 | 28.37 | 2 | 139.6 | 4.3 | 21.3 | 2.2 |
| 0 2 2 | 3.0908 | 28.86 | 2 | 152.8 | 4.9 | 23.7 | 2.7 |
| 1 0 3 | 3.0819 | 28.95 | 2 | 214.1 | 9.6 | 7.5 | 0.3 |
| 1 −2 1 | 3.0368 | 29.39 | 2 | 157.5 | 5.0 | 19.3 | 1.7 |
| 1 3 0 | 3.0261 | 29.49 | 2 | 236.9 | 11.3 | 11.3 | 0.6 |
| 2 −1 0 | 3.0112 | 29.64 | 2 | 117.4 | 2.7 | 18.2 | 1.5 |
| 2 1 −2 | 2.9227 | 30.56 | 2 | 148.5 | 4.1 | 23.5 | 2.4 |
| −1 2 1 | 2.9084 | 30.72 | 2 | 192.4 | 6.8 | 23.0 | 2.3 |
| 2 3 0 | 2.8693 | 31.15 | 2 | 210.5 | 7.9 | 22.4 | 2.1 |
| 1 3 −1 | 2.8511 | 31.35 | 2 | 197.9 | 6.9 | 20.7 | 1.8 |
| 2 3 1 | 2.8188 | 31.72 | 2 | 453.4 | 35.3 | 51.3 | 10.6 |
| 3 1 1 | 2.7712 | 32.28 | 2 | 135.1 | 3.0 | 16.6 | 1.1 |
| 1 2 3 | 2.6732 | 33.50 | 2 | 129.5 | 2.6 | 28.9 | 3.0 |
| 0 3 −1 | 2.6598 | 33.67 | 2 | 494.4 | 36.9 | 82.5 | 24.4 |
| 0 3 1 | 2.6354 | 33.99 | 2 | 199.6 | 5.9 | 15.9 | 0.9 |
| 1 3 2 | 2.5972 | 34.51 | 2 | 231.4 | 7.7 | 2.0 | 0.0 |
| 3 1 2 | 2.5654 | 34.95 | 2 | 148.0 | 3.0 | 13.7 | 0.6 |
| 2 3 2 | 2.5610 | 35.01 | 2 | 189.6 | 5.0 | 56.5 | 10.7 |
| 3 1 −1 | 2.5528 | 35.13 | 2 | 182.9 | 4.6 | 21.9 | 1.6 |
| 3 0 1 | 2.5414 | 35.29 | 2 | 64.0 | 0.6 | 41.9 | 5.8 |
| 3 0 0 | 2.5338 | 35.40 | 2 | 76.4 | 0.8 | 67.1 | 14.8 |
| 3 3 0 | 2.4373 | 36.85 | 2 | 16.3 | 0.0 | 47.4 | 6.8 |
| 3 3 1 | 2.4346 | 36.89 | 2 | 354.0 | 15.5 | 99.8 | 30.2 |
| 0 3 −2 | 2.4015 | 37.42 | 2 | 326.5 | 12.8 | 97.0 | 27.8 |
| 3 0 2 | 2.3829 | 37.72 | 2 | 187.5 | 4.1 | 18.5 | 1.0 |
| 0 0 4 | 2.3713 | 37.91 | 2 | 65.9 | 0.5 | 75.5 | 16.5 |
| 0 3 2 | 2.3660 | 38.00 | 2 | 292.7 | 9.9 | 92.4 | 24.6 |
| 3 0 −1 | 2.3640 | 38.03 | 2 | 67.4 | 0.5 | 76.0 | 16.6 |
| 1 0 4 | 2.3631 | 38.05 | 2 | 14.6 | 0.0 | 85.0 | 20.8 |
| 2 3 −2 | 2.3611 | 38.08 | 2 | 353.4 | 14.4 | 75.3 | 16.2 |
| 2 −2 0 | 2.3533 | 38.21 | 2 | 159.1 | 2.9 | 28.2 | 2.3 |
| 1 −3 0 | 2.3032 | 39.08 | 2 | 128.6 | 1.8 | 65.9 | 11.9 |
| 3 3 −1 | 2.2929 | 39.26 | 2 | 190.4 | 3.9 | 55.9 | 8.5 |
| 3 3 2 | 2.2863 | 39.38 | 2 | 355.7 | 13.5 | 122.8 | 40.7 |
| 1 −3 1 | 2.2686 | 39.70 | 2 | 245.9 | 6.4 | 88.3 | 20.8 |
| 1 3 3 | 2.2299 | 40.42 | 2 | 238.4 | 5.7 | 20.3 | 1.1 |
| 2 3 3 | 2.2287 | 40.44 | 2 | 184.3 | 3.4 | 68.5 | 12.1 |
| −1 3 1 | 2.2088 | 40.82 | 2 | 244.1 | 5.9 | 21.2 | 1.1 |
| 1 0 −4 | 2.1759 | 41.47 | 2 | 234.0 | 5.2 | 91.1 | 20.4 |
| 2 0 4 | 2.1571 | 41.85 | 2 | 61.2 | 0.3 | 68.0 | 11.2 |
| 1 3 −3 | 2.1449 | 42.09 | 2 | 184.9 | 3.2 | 20.2 | 1.0 |
| 3 0 3 | 2.1338 | 42.32 | 2 | 4.0 | 0.0 | 78.0 | 14.4 |
| 1 −3 2 | 2.1209 | 42.59 | 2 | 298.5 | 8.0 | 123.7 | 35.9 |
| 3 0 −2 | 2.1113 | 42.80 | 2 | 100.2 | 0.9 | 84.0 | 16.4 |
| 3 3 −2 | 2.0660 | 43.78 | 2 | 208.9 | 3.7 | 44.6 | 4.5 |
| 3 3 3 | 2.0578 | 43.97 | 2 | 167.5 | 2.3 | 78.7 | 13.8 |
| 2 3 −3 | 2.0342 | 44.50 | 2 | 235.3 | 4.5 | 52.9 | 6.1 |
| 4 3 0 | 2.0007 | 45.29 | 2 | 371.6 | 10.8 | 79.5 | 13.3 |
| 4 3 2 | 1.9434 | 46.70 | 2 | 14.9 | 0.0 | 48.9 | 4.8 |
| 4 0 1 | 1.9176 | 47.37 | 2 | 353.1 | 8.8 | 30.6 | 1.8 |
| 2 3 4 | 1.9160 | 47.41 | 2 | 370.2 | 9.7 | 97.5 | 18.5 |
| 1 −3 3 | 1.9154 | 47.43 | 2 | 27.7 | 0.1 | 56.6 | 6.2 |
| 0 0 5 | 1.8971 | 47.91 | 2 | 24.6 | 0.0 | 44.2 | 3.7 |
| 2 0 −4 | 1.8925 | 48.04 | 2 | 563.0 | 21.7 | 173.9 | 57.6 |
| 2 −3 0 | 1.8895 | 48.12 | 2 | 364.8 | 9.1 | 95.6 | 17.4 |
| 2 −3 1 | 1.8836 | 48.28 | 2 | 207.6 | 2.9 | 35.5 | 2.4 |
| 3 0 4 | 1.8719 | 48.60 | 2 | 192.7 | 2.5 | 52.9 | 5.2 |
| 4 0 2 | 1.8594 | 48.95 | 2 | 75.6 | 0.4 | 56.3 | 5.8 |
| 3 −2 1 | 1.8514 | 49.17 | 2 | 196.2 | 2.5 | 38.7 | 2.7 |
| 3 0 −3 | 1.8507 | 49.19 | 2 | 244.6 | 3.9 | 94.9 | 16.5 |
| −1 2 4 | 1.8269 | 49.88 | 2 | 204.9 | 2.6 | 40.5 | 2.9 |
| 3 3 4 | 1.8161 | 50.19 | 2 | 313.8 | 6.1 | 61.8 | 6.8 |
| 4 0 −1 | 1.8134 | 50.27 | 2 | 108.3 | 0.7 | 43.0 | 3.3 |
| 0 3 −4 | 1.8133 | 50.28 | 2 | 445.9 | 12.3 | 122.3 | 26.4 |
| 4 3 3 | 1.8090 | 50.40 | 2 | 309.1 | 5.9 | 92.5 | 15.0 |
| 2 −3 2 | 1.8082 | 50.43 | 2 | 93.1 | 0.5 | 59.9 | 6.3 |
| 2 0 5 | 1.8051 | 50.52 | 2 | 420.2 | 10.8 | 56.8 | 5.6 |
| 0 3 4 | 1.7828 | 51.20 | 2 | 134.6 | 1.1 | 39.7 | 2.7 |
| 1 0 −5 | 1.7810 | 51.25 | 2 | 164.2 | 1.6 | 49.1 | 4.1 |
| 4 0 3 | 1.7441 | 52.42 | 2 | 132.6 | 1.0 | 50.0 | 4.1 |
| 1 −3 4 | 1.7024 | 53.80 | 2 | 267.9 | 3.8 | 67.8 | 7.3 |
| 2 −3 3 | 1.6853 | 54.40 | 2 | 312.9 | 5.0 | 71.1 | 7.9 |
| 4 0 −2 | 1.6819 | 54.52 | 2 | 373.9 | 7.2 | 54.2 | 4.5 |
| 5 3 1 | 1.6707 | 54.91 | 2 | 299.1 | 4.5 | 115.1 | 20.3 |
| 2 3 5 | 1.6536 | 55.53 | 2 | 244.2 | 2.9 | 57.5 | 5.0 |
| 5 3 0 | 1.6531 | 55.55 | 2 | 239.4 | 2.8 | 56.1 | 4.7 |
| 4 3 4 | 1.6471 | 55.77 | 2 | 222.1 | 2.4 | 63.2 | 5.9 |
| 5 3 2 | 1.6377 | 56.11 | 2 | 168.7 | 1.4 | 49.6 | 3.6 |
| 3 0 5 | 1.6366 | 56.16 | 2 | 243.3 | 2.8 | 24.6 | 0.9 |
| 1 3 5 | 1.6362 | 56.17 | 2 | 242.2 | 2.8 | 47.9 | 3.4 |
| −1 3 4 | 1.6061 | 57.32 | 2 | 297.9 | 4.1 | 52.4 | 3.9 |
| 4 0 4 | 1.6003 | 57.55 | 2 | 296.7 | 4.0 | 52.0 | 3.8 |
| 3 3 5 | 1.5962 | 57.71 | 2 | 266.2 | 3.2 | 107.5 | 16.3 |
| 1 0 6 | 1.5945 | 57.78 | 2 | 258.0 | 3.0 | 31.8 | 1.4 |
| 4 3 −3 | 1.5928 | 57.84 | 2 | 357.2 | 5.7 | 65.1 | 6.0 |
| 5 3 −1 | 1.5894 | 57.98 | 2 | 135.6 | 0.8 | 45.7 | 2.9 |
| 0 0 6 | 1.5809 | 58.32 | 2 | 399.9 | 7.0 | 41.7 | 2.4 |
| 1 3 −5 | 1.5799 | 58.36 | 2 | 206.0 | 1.9 | 56.8 | 4.5 |
| 0 3 −5 | 1.5755 | 58.54 | 2 | 256.5 | 2.9 | 51.8 | 3.7 |
| 3 −3 1 | 1.5732 | 58.63 | 2 | 252.4 | 2.8 | 107.4 | 15.9 |
| 3 −3 0 | 1.5689 | 58.81 | 2 | 177.9 | 1.4 | 48.6 | 3.2 |
| −2 3 3 | 1.5652 | 58.96 | 2 | 307.5 | 4.1 | 63.5 | 5.5 |
| 5 3 3 | 1.5624 | 59.08 | 2 | 278.8 | 3.3 | 62.5 | 5.3 |
| 0 3 5 | 1.5505 | 59.58 | 2 | 317.1 | 4.2 | 72.8 | 7.1 |
| 2 −3 4 | 1.5420 | 59.94 | 2 | 239.7 | 2.4 | 57.6 | 4.4 |
| −3 3 1 | 1.5236 | 60.74 | 2 | 70.1 | 0.2 | 54.3 | 3.8 |
| 2 3 −5 | 1.5198 | 60.91 | 2 | 412.3 | 6.8 | 100.8 | 13.2 |
| 2 6 0 | 1.5131 | 61.21 | 2 | 461.4 | 8.4 | 199.4 | 51.4 |
| 5 0 2 | 1.5128 | 61.22 | 2 | 126.3 | 0.6 | 58.9 | 4.5 |
| 1 −3 5 | 1.5080 | 61.44 | 2 | 170.1 | 1.1 | 85.5 | 9.4 |
| 3 6 1 | 1.4979 | 61.90 | 2 | 302.4 | 3.5 | 137.3 | 24.0 |
| 5 3 −2 | 1.4941 | 62.07 | 2 | 284.5 | 3.1 | 87.1 | 9.6 |
| 5 0 3 | 1.4549 | 63.94 | 2 | 205.6 | 1.5 | 53.8 | 3.5 |
| 4 0 5 | 1.4518 | 64.09 | 2 | 158.8 | 0.9 | 66.0 | 5.3 |
| 1 6 −1 | 1.4483 | 64.26 | 2 | 203.2 | 1.5 | 56.3 | 3.8 |
| −3 3 2 | 1.4472 | 64.32 | 2 | 286.7 | 2.9 | 97.3 | 11.4 |
| 2 3 6 | 1.4415 | 64.60 | 2 | 37.1 | 0.0 | 58.2 | 4.0 |
| 3 0 6 | 1.4380 | 64.78 | 2 | 68.6 | 0.2 | 59.3 | 4.2 |
| 1 3 6 | 1.4241 | 65.49 | 2 | 278.4 | 2.6 | 98.9 | 11.5 |
| 1 6 2 | 1.4060 | 66.44 | 2 | 241.6 | 1.9 | 72.4 | 6.0 |
| 3 6 −2 | 1.4039 | 66.55 | 2 | 239.4 | 1.9 | 66.4 | 5.1 |
| 4 6 −1 | 1.3997 | 66.78 | 2 | 315.3 | 3.2 | 71.8 | 5.9 |
| 6 3 2 | 1.3928 | 67.16 | 2 | 191.2 | 1.2 | 65.2 | 4.8 |
| 6 3 0 | 1.3912 | 67.24 | 2 | 129.3 | 0.5 | 92.9 | 9.7 |
| 2 6 3 | 1.3860 | 67.53 | 2 | 332.6 | 3.5 | 62.3 | 4.4 |
| 5 3 −3 | 1.3837 | 67.66 | 2 | 176.8 | 1.0 | 100.2 | 11.2 |
| 0 3 −6 | 1.3817 | 67.77 | 2 | 70.3 | 0.2 | 76.7 | 6.6 |
| 1 3 −6 | 1.3794 | 67.90 | 2 | 153.0 | 0.7 | 69.1 | 5.3 |
| 5 0 4 | 1.3734 | 68.23 | 2 | 200.4 | 1.3 | 72.4 | 5.8 |
| 0 3 6 | 1.3614 | 68.92 | 2 | 183.8 | 1.0 | 100.9 | 11.1 |
| 0 6 1 | 1.3609 | 68.95 | 2 | 309.4 | 2.9 | 32.5 | 1.2 |
| −3 3 3 | 1.3528 | 69.42 | 2 | 112.9 | 0.4 | 94.3 | 9.6 |
| 6 3 −1 | 1.3477 | 69.72 | 2 | 234.9 | 1.7 | 67.2 | 4.9 |
| 2 6 −3 | 1.3446 | 69.90 | 2 | 319.5 | 3.0 | 12.7 | 0.2 |

### Limits

As a test, six supercells were drawn from the harmonic phonons' own distribution of displacements, with zero-point motion. This is the rms force that the harmonic constants miss in them, as a share of the whole, at the first of 100, 300 and 600 K where it passes 40%. The test's supercell is smaller than the phonons', and has harmonic constants of its own. A large share need not shift an element's mean frequency much.

| T (K) | All atoms of S10 | Li | O | Rb | Ag | Sb | Tl |
| --- | --- | --- | --- | --- | --- | --- | --- |
| 300 | 20% | 33% | 19% | 26% | 43% | 19% | 45% |

Texture, absorption, anomalous scattering and diffuse scattering are left out. With the force constants interpolated between the supercell's own wave vectors, S10 has imaginary modes down to 0.53i THz, which are left out of any sum that meets them. At q = (−1/12, 1/6, 1/12) in the conventional cell's reciprocal axes, interpolation gives 0.52i THz, and a supercell that holds that wave vector gives 0.36 THz. So that mode is an artefact of the interpolation. False softness tends to overstate the atoms' thermal motion, and makes other values that hang on the lowest modes less sure. For Tl in S10 45% of the rms force isn't harmonic at 300 K, so that element's motion is rough from there. No separate long-range electric term is added to the phonons, so the splitting of longitudinal from transverse optical modes is missing at Γ and rough near it.

## Local structure and the atoms' vibrations of polymorph S10

The phonons here are calculated in the learned interatomic potential that was used for the structure search.

Total scattering and X-ray absorption fine structure see distances between atoms, blurred by vibration. Neighbours tend to move together, so the blur is less than their separate motions would give. For two atoms joined by the unit vector d, the mean square relative displacement is σ² = d·U₁·d + d·U₂·d − 2⟨(d·u₁)(d·u₂)⟩, where U is an atom's own mean square displacement and the last term is summed over all the phonons with their phases.

### Polymorph S10

The phonons are the learned potential's, from a supercell of 3240 atoms and a mesh of 8×8×6 wave vectors. Distances are those of its static structure, with no thermal expansion.

#### Near contacts

Each row is a set of contacts that symmetry makes equal, in the first shell of its two elements. Two elements are listed if their shortest distance is within 1.25 times the larger of their nearest-neighbour distances. A shell ends at the widest gap in their distances that begins within 1.35 times the shortest. σ² is in Å². The last column is the share of the two atoms' separate motion at 300 K that their moving together removes.

| Pair | Length (Å) | In the primitive cell | σ² at 20 K | σ² at 100 K | σ² at 200 K | σ² at 300 K | σ² at 450 K | σ² at 600 K | Correlation |
| --- | --- | --- | --- | --- | --- | --- | --- | --- | --- |
| Li–O | 1.815 | 1 | 0.0058 | 0.0058 | 0.0061 | 0.0067 | 0.0080 | 0.0097 | 70% |
| Li–O | 1.839 | 1 | 0.0060 | 0.0060 | 0.0063 | 0.0070 | 0.0085 | 0.0104 | 63% |
| Li–O | 1.855 | 1 | 0.0064 | 0.0065 | 0.0069 | 0.0078 | 0.0097 | 0.0120 | 64% |
| Li–O | 1.888 | 1 | 0.0070 | 0.0070 | 0.0076 | 0.0087 | 0.0110 | 0.0137 | 59% |
| Li–O | 1.924 | 1 | 0.0070 | 0.0070 | 0.0076 | 0.0087 | 0.0110 | 0.0137 | 51% |
| Li–O | 1.943 | 1 | 0.0071 | 0.0072 | 0.0078 | 0.0091 | 0.0116 | 0.0145 | 45% |
| Li–O | 2.011 | 1 | 0.0080 | 0.0082 | 0.0093 | 0.0112 | 0.0148 | 0.0187 | 36% |
| Li–O | 2.120 | 1 | 0.0095 | 0.0103 | 0.0129 | 0.0165 | 0.0227 | 0.0292 | 14% |
| Rb–Li | 2.863 | 1 | 0.0067 | 0.0082 | 0.0114 | 0.0151 | 0.0212 | 0.0274 | 38% |
| Li–Ag | 2.454 | 1 | 0.0056 | 0.0063 | 0.0078 | 0.0098 | 0.0132 | 0.0168 | 51% |
| Rb–O | 2.705 | 1 | 0.0038 | 0.0051 | 0.0076 | 0.0105 | 0.0150 | 0.0197 | 47% |
| Rb–O | 2.710 | 1 | 0.0037 | 0.0049 | 0.0074 | 0.0101 | 0.0144 | 0.0189 | 50% |
| Rb–O | 2.803 | 1 | 0.0042 | 0.0057 | 0.0088 | 0.0122 | 0.0175 | 0.0230 | 36% |
| Rb–O | 2.804 | 1 | 0.0043 | 0.0064 | 0.0102 | 0.0144 | 0.0209 | 0.0275 | 35% |
| Rb–O | 2.833 | 1 | 0.0045 | 0.0067 | 0.0106 | 0.0149 | 0.0217 | 0.0285 | 36% |
| Rb–O | 2.848 | 1 | 0.0043 | 0.0060 | 0.0093 | 0.0129 | 0.0186 | 0.0245 | 33% |
| Rb–O | 2.876 | 1 | 0.0047 | 0.0068 | 0.0109 | 0.0153 | 0.0222 | 0.0292 | 38% |
| Rb–O | 2.881 | 1 | 0.0045 | 0.0068 | 0.0110 | 0.0155 | 0.0226 | 0.0297 | 27% |
| Rb–O | 2.898 | 1 | 0.0048 | 0.0066 | 0.0102 | 0.0143 | 0.0207 | 0.0272 | 31% |
| Rb–O | 2.908 | 1 | 0.0047 | 0.0067 | 0.0106 | 0.0149 | 0.0216 | 0.0285 | 32% |
| Rb–O | 2.939 | 1 | 0.0056 | 0.0078 | 0.0122 | 0.0172 | 0.0250 | 0.0330 | 39% |
| Rb–O | 2.956 | 1 | 0.0049 | 0.0081 | 0.0136 | 0.0195 | 0.0285 | 0.0376 | 23% |
| Rb–O | 2.963 | 1 | 0.0052 | 0.0084 | 0.0141 | 0.0201 | 0.0294 | 0.0389 | 26% |
| Rb–O | 2.987 | 1 | 0.0048 | 0.0074 | 0.0120 | 0.0170 | 0.0247 | 0.0326 | 24% |
| Rb–O | 3.015 | 1 | 0.0045 | 0.0068 | 0.0110 | 0.0156 | 0.0226 | 0.0298 | 21% |
| Rb–O | 3.036 | 1 | 0.0050 | 0.0078 | 0.0128 | 0.0183 | 0.0266 | 0.0352 | 17% |
| Rb–O | 3.059 | 1 | 0.0060 | 0.0113 | 0.0197 | 0.0286 | 0.0421 | 0.0558 | 22% |
| Rb–O | 3.072 | 1 | 0.0048 | 0.0073 | 0.0119 | 0.0168 | 0.0245 | 0.0323 | 21% |
| Rb–O | 3.228 | 1 | 0.0056 | 0.0098 | 0.0169 | 0.0243 | 0.0357 | 0.0473 | 10% |
| Rb–O | 3.316 | 1 | 0.0054 | 0.0091 | 0.0155 | 0.0222 | 0.0325 | 0.0430 | 9% |
| Rb–O | 3.327 | 1 | 0.0056 | 0.0104 | 0.0181 | 0.0261 | 0.0385 | 0.0509 | 7% |
| Rb–O | 3.350 | 1 | 0.0071 | 0.0142 | 0.0252 | 0.0367 | 0.0543 | 0.0721 | −3% |
| Rb–O | 3.402 | 1 | 0.0051 | 0.0079 | 0.0129 | 0.0182 | 0.0266 | 0.0351 | 10% |
| Rb–O | 3.428 | 1 | 0.0054 | 0.0097 | 0.0167 | 0.0241 | 0.0354 | 0.0468 | 7% |
| Ag–O | 2.264 | 1 | 0.0033 | 0.0043 | 0.0063 | 0.0085 | 0.0121 | 0.0157 | 55% |
| Ag–O | 2.303 | 1 | 0.0038 | 0.0048 | 0.0069 | 0.0093 | 0.0132 | 0.0173 | 62% |
| Ag–O | 2.314 | 1 | 0.0035 | 0.0043 | 0.0061 | 0.0082 | 0.0116 | 0.0151 | 53% |
| Ag–O | 2.370 | 1 | 0.0038 | 0.0045 | 0.0061 | 0.0081 | 0.0115 | 0.0149 | 64% |
| Ag–O | 2.405 | 1 | 0.0044 | 0.0058 | 0.0087 | 0.0120 | 0.0173 | 0.0227 | 52% |
| Ag–O | 2.448 | 1 | 0.0049 | 0.0076 | 0.0123 | 0.0174 | 0.0253 | 0.0334 | 42% |
| Ag–O | 2.584 | 1 | 0.0057 | 0.0085 | 0.0138 | 0.0197 | 0.0287 | 0.0380 | 16% |
| Ag–O | 2.588 | 1 | 0.0061 | 0.0106 | 0.0179 | 0.0258 | 0.0379 | 0.0502 | 25% |
| Ag–O | 2.674 | 1 | 0.0067 | 0.0124 | 0.0216 | 0.0314 | 0.0463 | 0.0614 | 29% |
| Ag–O | 2.841 | 1 | 0.0067 | 0.0110 | 0.0187 | 0.0270 | 0.0397 | 0.0525 | 5% |
| Sb–O | 1.938 | 1 | 0.0018 | 0.0019 | 0.0020 | 0.0023 | 0.0028 | 0.0035 | 75% |
| Sb–O | 1.941 | 1 | 0.0018 | 0.0018 | 0.0020 | 0.0022 | 0.0027 | 0.0033 | 75% |
| Sb–O | 1.952 | 1 | 0.0019 | 0.0019 | 0.0021 | 0.0023 | 0.0029 | 0.0035 | 75% |
| Sb–O | 1.956 | 1 | 0.0019 | 0.0019 | 0.0020 | 0.0023 | 0.0028 | 0.0034 | 74% |
| Sb–O | 1.956 | 1 | 0.0019 | 0.0019 | 0.0021 | 0.0023 | 0.0029 | 0.0035 | 74% |
| Sb–O | 1.959 | 1 | 0.0019 | 0.0019 | 0.0021 | 0.0024 | 0.0031 | 0.0037 | 78% |
| Sb–O | 1.960 | 1 | 0.0020 | 0.0020 | 0.0021 | 0.0023 | 0.0028 | 0.0035 | 80% |
| Sb–O | 1.961 | 1 | 0.0019 | 0.0019 | 0.0021 | 0.0024 | 0.0030 | 0.0037 | 72% |
| Sb–O | 1.966 | 1 | 0.0020 | 0.0020 | 0.0022 | 0.0025 | 0.0032 | 0.0039 | 73% |
| Sb–O | 1.967 | 1 | 0.0021 | 0.0021 | 0.0022 | 0.0024 | 0.0030 | 0.0036 | 78% |
| Sb–O | 1.970 | 1 | 0.0021 | 0.0021 | 0.0022 | 0.0024 | 0.0030 | 0.0037 | 80% |
| Sb–O | 1.971 | 1 | 0.0019 | 0.0020 | 0.0022 | 0.0026 | 0.0032 | 0.0040 | 72% |
| Sb–O | 1.972 | 1 | 0.0021 | 0.0021 | 0.0022 | 0.0025 | 0.0030 | 0.0037 | 78% |
| Sb–O | 1.974 | 1 | 0.0020 | 0.0021 | 0.0022 | 0.0024 | 0.0030 | 0.0037 | 77% |
| Sb–O | 1.974 | 1 | 0.0019 | 0.0020 | 0.0022 | 0.0025 | 0.0031 | 0.0038 | 76% |
| Sb–O | 1.974 | 1 | 0.0020 | 0.0021 | 0.0023 | 0.0026 | 0.0033 | 0.0040 | 75% |
| Sb–O | 1.979 | 1 | 0.0021 | 0.0021 | 0.0023 | 0.0025 | 0.0031 | 0.0038 | 75% |
| Sb–O | 1.980 | 1 | 0.0019 | 0.0020 | 0.0022 | 0.0025 | 0.0031 | 0.0038 | 72% |
| Sb–O | 1.980 | 1 | 0.0021 | 0.0021 | 0.0023 | 0.0025 | 0.0032 | 0.0039 | 77% |
| Sb–O | 1.982 | 1 | 0.0021 | 0.0021 | 0.0023 | 0.0025 | 0.0031 | 0.0038 | 77% |
| Sb–O | 1.983 | 1 | 0.0022 | 0.0022 | 0.0023 | 0.0026 | 0.0032 | 0.0039 | 80% |
| Sb–O | 1.984 | 1 | 0.0021 | 0.0022 | 0.0023 | 0.0026 | 0.0032 | 0.0039 | 79% |
| Sb–O | 1.986 | 1 | 0.0022 | 0.0022 | 0.0023 | 0.0026 | 0.0032 | 0.0040 | 77% |
| Sb–O | 1.986 | 1 | 0.0022 | 0.0022 | 0.0023 | 0.0027 | 0.0033 | 0.0041 | 77% |
| Sb–O | 1.986 | 1 | 0.0020 | 0.0021 | 0.0023 | 0.0027 | 0.0034 | 0.0042 | 71% |
| Sb–O | 1.987 | 1 | 0.0022 | 0.0022 | 0.0024 | 0.0027 | 0.0033 | 0.0041 | 78% |
| Sb–O | 1.987 | 1 | 0.0022 | 0.0022 | 0.0023 | 0.0026 | 0.0033 | 0.0040 | 76% |
| Sb–O | 1.987 | 1 | 0.0021 | 0.0021 | 0.0023 | 0.0027 | 0.0033 | 0.0041 | 74% |
| Sb–O | 1.988 | 1 | 0.0022 | 0.0022 | 0.0023 | 0.0026 | 0.0033 | 0.0040 | 78% |
| Sb–O | 1.989 | 1 | 0.0020 | 0.0021 | 0.0023 | 0.0027 | 0.0034 | 0.0042 | 70% |
| Sb–O | 1.990 | 1 | 0.0020 | 0.0021 | 0.0023 | 0.0027 | 0.0034 | 0.0042 | 72% |
| Sb–O | 1.993 | 1 | 0.0022 | 0.0022 | 0.0024 | 0.0027 | 0.0034 | 0.0042 | 76% |
| Sb–O | 1.994 | 1 | 0.0022 | 0.0023 | 0.0024 | 0.0028 | 0.0035 | 0.0043 | 77% |
| Sb–O | 1.994 | 1 | 0.0022 | 0.0022 | 0.0024 | 0.0027 | 0.0034 | 0.0042 | 76% |
| Sb–O | 1.994 | 1 | 0.0022 | 0.0022 | 0.0024 | 0.0027 | 0.0033 | 0.0041 | 78% |
| Sb–O | 1.996 | 1 | 0.0023 | 0.0023 | 0.0024 | 0.0028 | 0.0035 | 0.0043 | 76% |
| Sb–O | 1.998 | 1 | 0.0022 | 0.0023 | 0.0024 | 0.0028 | 0.0035 | 0.0043 | 75% |
| Sb–O | 1.999 | 1 | 0.0022 | 0.0023 | 0.0024 | 0.0028 | 0.0035 | 0.0043 | 76% |
| Sb–O | 2.000 | 1 | 0.0023 | 0.0023 | 0.0025 | 0.0028 | 0.0035 | 0.0043 | 79% |
| Sb–O | 2.002 | 1 | 0.0021 | 0.0022 | 0.0024 | 0.0028 | 0.0035 | 0.0044 | 70% |
| Sb–O | 2.002 | 1 | 0.0022 | 0.0023 | 0.0024 | 0.0028 | 0.0035 | 0.0043 | 76% |
| Sb–O | 2.003 | 1 | 0.0023 | 0.0023 | 0.0025 | 0.0028 | 0.0036 | 0.0044 | 74% |
| Sb–O | 2.005 | 1 | 0.0023 | 0.0023 | 0.0025 | 0.0028 | 0.0035 | 0.0044 | 75% |
| Sb–O | 2.005 | 1 | 0.0021 | 0.0022 | 0.0025 | 0.0029 | 0.0037 | 0.0046 | 74% |
| Sb–O | 2.011 | 1 | 0.0023 | 0.0023 | 0.0025 | 0.0029 | 0.0037 | 0.0045 | 76% |
| Sb–O | 2.018 | 1 | 0.0024 | 0.0024 | 0.0026 | 0.0030 | 0.0038 | 0.0048 | 74% |
| Sb–O | 2.018 | 1 | 0.0023 | 0.0024 | 0.0025 | 0.0029 | 0.0037 | 0.0046 | 73% |
| Sb–O | 2.024 | 1 | 0.0024 | 0.0024 | 0.0026 | 0.0031 | 0.0039 | 0.0048 | 76% |
| Sb–O | 2.027 | 1 | 0.0024 | 0.0024 | 0.0026 | 0.0031 | 0.0039 | 0.0049 | 75% |
| Sb–O | 2.031 | 1 | 0.0024 | 0.0024 | 0.0026 | 0.0031 | 0.0039 | 0.0049 | 75% |
| Sb–O | 2.031 | 1 | 0.0025 | 0.0025 | 0.0027 | 0.0032 | 0.0041 | 0.0051 | 76% |
| Sb–O | 2.031 | 1 | 0.0024 | 0.0025 | 0.0027 | 0.0032 | 0.0040 | 0.0051 | 74% |
| Sb–O | 2.042 | 1 | 0.0025 | 0.0025 | 0.0028 | 0.0032 | 0.0042 | 0.0052 | 73% |
| Sb–O | 2.046 | 1 | 0.0025 | 0.0025 | 0.0028 | 0.0033 | 0.0042 | 0.0053 | 71% |
| Tl–O | 2.523 | 1 | 0.0033 | 0.0043 | 0.0061 | 0.0083 | 0.0117 | 0.0153 | 47% |
| Tl–O | 2.560 | 1 | 0.0039 | 0.0052 | 0.0078 | 0.0107 | 0.0154 | 0.0202 | 45% |
| Tl–O | 2.629 | 1 | 0.0049 | 0.0067 | 0.0104 | 0.0146 | 0.0211 | 0.0278 | 56% |
| Tl–O | 2.642 | 1 | 0.0036 | 0.0056 | 0.0089 | 0.0126 | 0.0182 | 0.0239 | 37% |
| Tl–O | 2.681 | 1 | 0.0042 | 0.0057 | 0.0087 | 0.0121 | 0.0175 | 0.0230 | 37% |
| Tl–O | 2.693 | 1 | 0.0043 | 0.0061 | 0.0095 | 0.0132 | 0.0191 | 0.0252 | 40% |
| Tl–O | 2.826 | 1 | 0.0057 | 0.0115 | 0.0201 | 0.0292 | 0.0431 | 0.0571 | 16% |
| Tl–O | 2.828 | 1 | 0.0058 | 0.0097 | 0.0164 | 0.0235 | 0.0346 | 0.0458 | 28% |
| Tl–O | 2.846 | 1 | 0.0073 | 0.0166 | 0.0301 | 0.0441 | 0.0654 | 0.0869 | 34% |
| Tl–O | 2.863 | 1 | 0.0062 | 0.0114 | 0.0197 | 0.0285 | 0.0420 | 0.0556 | 19% |
| Tl–O | 2.898 | 1 | 0.0070 | 0.0173 | 0.0318 | 0.0467 | 0.0693 | 0.0920 | 23% |
| Tl–Ag | 3.030 | 1 | 0.0039 | 0.0096 | 0.0184 | 0.0274 | 0.0410 | 0.0546 | 46% |
| Tl–Ag | 3.182 | 1 | 0.0053 | 0.0163 | 0.0317 | 0.0473 | 0.0708 | 0.0943 | 40% |

Where a shell is narrow, a measurement sees its thermal σ² and the static variance of its lengths added together. By kind, and split at any gap of over 0.2 Å, these are:

| Pair | Contacts in the primitive cell | Mean length (Å) | Static variance (Å²) | Thermal σ² at 20 K (Å²) | At 300 K | Range of lengths (Å) | Range of σ² at 300 K |
| --- | --- | --- | --- | --- | --- | --- | --- |
| Li–O | 8 | 1.924 | 0.0089 | 0.0071 | 0.0095 | 1.815 to 2.120 | 0.0067 to 0.0165 |
| Rb–Li | 1 | 2.863 | 0.0000 | 0.0067 | 0.0151 | 2.863 to 2.863 | 0.0151 to 0.0151 |
| Li–Ag | 1 | 2.454 | 0.0000 | 0.0056 | 0.0098 | 2.454 to 2.454 | 0.0098 to 0.0098 |
| Rb–O | 24 | 3.014 | 0.0453 | 0.0049 | 0.0183 | 2.705 to 3.428 | 0.0101 to 0.0367 |
| Ag–O | 10 | 2.479 | 0.0315 | 0.0049 | 0.0167 | 2.264 to 2.841 | 0.0081 to 0.0314 |
| Sb–O | 54 | 1.989 | 0.0006 | 0.0021 | 0.0027 | 1.938 to 2.046 | 0.0022 to 0.0033 |
| Tl–O | 11 | 2.726 | 0.0156 | 0.0051 | 0.0221 | 2.523 to 2.898 | 0.0083 to 0.0467 |
| Tl–Ag | 2 | 3.106 | 0.0058 | 0.0046 | 0.0374 | 3.030 to 3.182 | 0.0274 to 0.0473 |

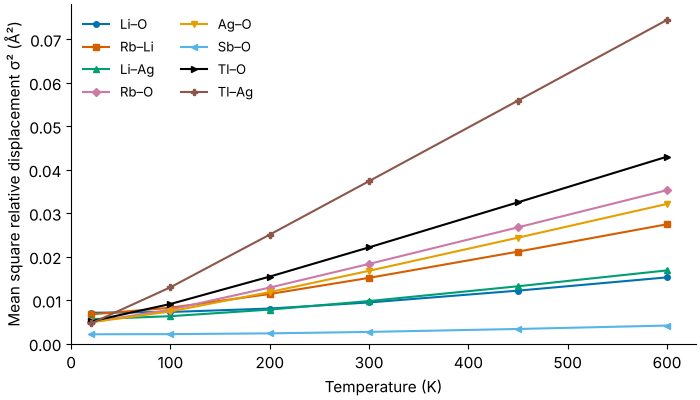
The mean σ² of each kind of near contact in S10. A stiff bond has a small value that rises slowly.

#### Pair distribution

Every pair within 13.5 Å adds a Gaussian of variance σ² at its distance. With ρᵢⱼ(r) the pairs of two elements per Å and per atom, each counted from both of its atoms, ρ the atoms per Å³ and w an element's weight, G(r) = Σ wᵢ·wⱼ·ρᵢⱼ(r)/(⟨w⟩²·r) − 4πr·ρ. Here ρ = 1/14.376. For X-rays w is taken as the atomic number, and for neutrons it is the natural element's scattering length in pymatgen's table. That length is negative for Li, whose pairs with the other elements give negative peaks. At 300 K, in 1/Å²:

| r (Å) | X-rays | neutrons |
| --- | --- | --- |
| 1.20 | −1.05 | −1.05 |
| 1.30 | −1.14 | −1.14 |
| 1.40 | −1.22 | −1.22 |
| 1.50 | −1.31 | −1.31 |
| 1.60 | −1.40 | −1.40 |
| 1.70 | −1.48 | −1.53 |
| 1.80 | −1.53 | −1.72 |
| 1.90 | 0.33 | 0.79 |
| 2.00 | 4.41 | 6.43 |
| 2.10 | −0.86 | −0.58 |
| 2.20 | −1.77 | −1.71 |
| 2.30 | −1.71 | −1.57 |
| 2.40 | −1.71 | −1.55 |
| 2.50 | −1.62 | −1.11 |
| 2.60 | −1.34 | 0.80 |
| 2.70 | −1.12 | 2.26 |
| 2.80 | −0.98 | 2.75 |
| 2.90 | −0.37 | 2.71 |
| 3.00 | 3.60 | 2.29 |
| 3.10 | −0.63 | −0.35 |
| 3.20 | −1.79 | −1.71 |
| 3.30 | −1.67 | −1.90 |
| 3.40 | −1.16 | −1.59 |
| 3.50 | 0.72 | −0.47 |
| 3.60 | 3.20 | 0.60 |
| 3.70 | 4.73 | 0.25 |
| 3.80 | 4.63 | −0.07 |
| 3.90 | 2.19 | 0.38 |
| 4.00 | 0.33 | 0.54 |
| 4.10 | −0.74 | −0.72 |
| 4.20 | −1.39 | −1.41 |
| 4.30 | −1.52 | −1.54 |
| 4.40 | −1.02 | −1.00 |
| 4.50 | −0.48 | −0.15 |
| 4.60 | −0.11 | 0.42 |
| 4.70 | 1.05 | 0.79 |
| 4.80 | 2.25 | 0.16 |
| 4.90 | 1.15 | 0.21 |
| 5.00 | −1.12 | 0.86 |
| 5.10 | −1.56 | 1.26 |
| 5.20 | −1.58 | 0.72 |
| 5.30 | −1.43 | 0.05 |
| 5.40 | −1.23 | −0.08 |
| 5.50 | −1.14 | −0.33 |
| 5.60 | −1.13 | −0.79 |
| 5.70 | −0.96 | −0.80 |
| 5.80 | −0.66 | −0.35 |
| 5.90 | −0.45 | −0.33 |
| 6.00 | 0.85 | −0.21 |
| 6.10 | −0.47 | −0.62 |
| 6.20 | −0.70 | −0.30 |
| 6.30 | −0.08 | 0.35 |
| 6.40 | 0.32 | 0.51 |
| 6.50 | 0.38 | 0.36 |
| 6.60 | 0.20 | −0.27 |
| 6.70 | 0.42 | −0.81 |
| 6.80 | 0.53 | −0.90 |
| 6.90 | 0.03 | −0.93 |
| 7.00 | 0.07 | −0.95 |
| 7.10 | 1.41 | −0.37 |
| 7.20 | 0.44 | 0.15 |
| 7.30 | −0.55 | 0.44 |
| 7.40 | −0.25 | 0.58 |
| 7.50 | 1.31 | 1.18 |
| 7.60 | 1.81 | 2.06 |
| 7.70 | 0.81 | 1.67 |
| 7.80 | −0.38 | 0.62 |
| 7.90 | −0.59 | 0.15 |
| 8.00 | 0.74 | 0.07 |

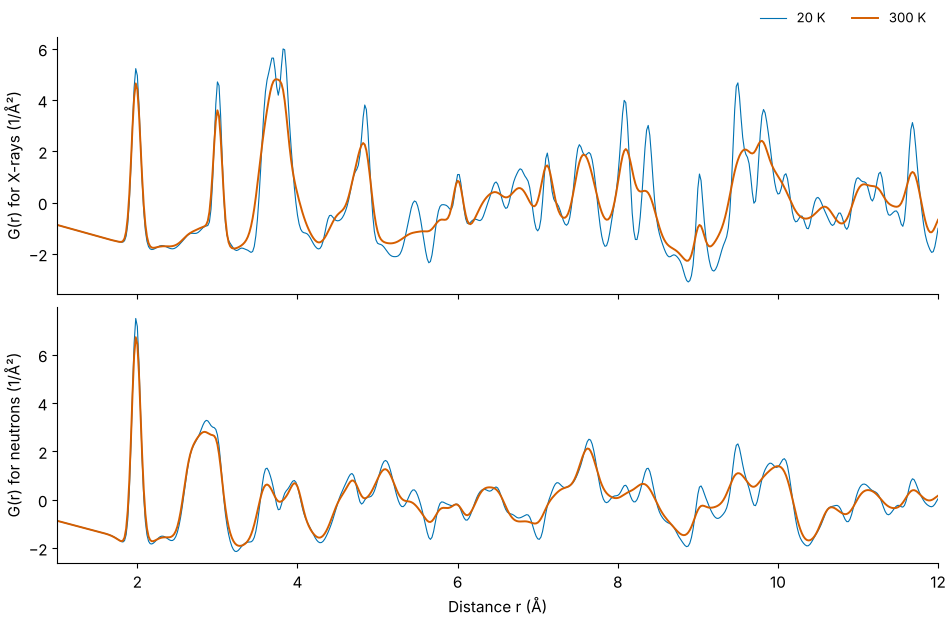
The reduced pair distribution function of S10 at 20 and 300 K, weighted for X-rays and for neutrons. The peaks' widths come from harmonic vibration alone, with no instrument's blur.

#### Kinetic energies and isotopes

An atom's kinetic energy K is half of its share of every mode's energy, and its mean force constant is its mass times its mean square angular frequency. K exceeds the classical 3kT/2 by an amount that, when hot, goes as the force constant over the mass, so among one element's sites the stiffest draws the heavy isotopes most. Modes too soft to count elsewhere are given their classical energy here. For a nominal isotope one unit heavier than the element's mean mass m, whether or not it has one, ln β = (K/kT − 3/2)/(m + 1), to first order in the mass. For the first site below at 300 K that is (55.035/25.852 − 1.5)/(6.94 + 1) = 79.20×10⁻³. Between two phases at equilibrium the difference of their 1000 ln β is the vibrational part of the fractionation, per thousand. In the heaviest elements the nucleus's size matters more.

| Element | Atoms | Nearest neighbour (Å) | K at 20 K (meV) | K at 300 K | K at 600 K | Force constant (N/m) | 1000 ln β at 300 K | At 600 K |
| --- | --- | --- | --- | --- | --- | --- | --- | --- |
| Li | 1 | 1.839 | 44.226 | 55.035 | 86.301 | 99 | 79.20 | 21.30 |
| Li | 1 | 1.815 | 45.945 | 56.335 | 87.056 | 108 | 85.53 | 23.14 |
| O | 1 | 1.943 | 45.330 | 55.797 | 86.736 | 240 | 38.73 | 10.44 |
| O | 1 | 1.972 | 43.323 | 55.024 | 86.357 | 230 | 36.97 | 10.01 |
| O | 1 | 1.888 | 43.948 | 56.340 | 87.322 | 259 | 39.96 | 11.11 |
| O | 1 | 1.855 | 43.281 | 55.870 | 87.026 | 250 | 38.89 | 10.77 |
| O | 1 | 1.979 | 44.382 | 55.538 | 86.633 | 237 | 38.14 | 10.33 |
| O | 1 | 1.994 | 43.006 | 54.722 | 86.172 | 225 | 36.28 | 9.80 |
| O | 1 | 1.980 | 44.240 | 55.466 | 86.593 | 236 | 37.97 | 10.28 |
| O | 1 | 1.982 | 43.286 | 54.989 | 86.332 | 229 | 36.89 | 9.98 |
| O | 1 | 1.986 | 43.855 | 55.234 | 86.464 | 233 | 37.45 | 10.14 |
| O | 1 | 2.031 | 42.906 | 54.371 | 85.946 | 219 | 35.48 | 9.55 |
| O | 1 | 1.974 | 44.803 | 55.654 | 86.684 | 239 | 38.40 | 10.39 |
| O | 1 | 1.952 | 40.696 | 54.588 | 86.359 | 233 | 35.98 | 10.02 |
| O | 1 | 1.924 | 43.836 | 54.936 | 86.257 | 227 | 36.77 | 9.90 |
| O | 1 | 1.999 | 42.042 | 54.096 | 85.810 | 215 | 34.86 | 9.39 |
| O | 1 | 1.815 | 43.804 | 56.735 | 87.611 | 267 | 40.86 | 11.44 |
| O | 1 | 1.987 | 43.718 | 55.023 | 86.328 | 229 | 36.97 | 9.98 |
| O | 1 | 1.967 | 43.163 | 54.977 | 86.331 | 229 | 36.86 | 9.98 |
| O | 1 | 1.966 | 41.813 | 54.777 | 86.383 | 233 | 36.41 | 10.04 |
| O | 1 | 2.024 | 43.558 | 54.649 | 86.083 | 222 | 36.11 | 9.70 |
| O | 1 | 1.987 | 42.918 | 54.994 | 86.421 | 233 | 36.90 | 10.09 |
| O | 1 | 1.839 | 43.166 | 55.643 | 86.867 | 246 | 38.38 | 10.59 |
| O | 1 | 1.960 | 44.600 | 56.002 | 86.937 | 246 | 39.19 | 10.67 |
| O | 1 | 2.002 | 42.684 | 54.448 | 86.005 | 220 | 35.66 | 9.61 |
| O | 1 | 1.938 | 40.993 | 55.074 | 86.697 | 243 | 37.08 | 10.40 |
| O | 1 | 2.011 | 43.014 | 54.405 | 85.959 | 219 | 35.56 | 9.56 |
| O | 1 | 1.970 | 43.565 | 55.231 | 86.476 | 233 | 37.44 | 10.15 |
| O | 1 | 1.956 | 43.114 | 55.347 | 86.660 | 240 | 37.70 | 10.36 |
| Rb | 1 | 2.803 | 8.081 | 39.389 | 77.863 | 42 | 0.27 | 0.07 |
| Rb | 1 | 2.705 | 8.317 | 39.460 | 77.900 | 47 | 0.31 | 0.08 |
| Rb | 1 | 2.710 | 8.032 | 39.394 | 77.866 | 42 | 0.28 | 0.07 |
| Ag | 1 | 2.264 | 9.121 | 39.775 | 78.064 | 87 | 0.35 | 0.09 |
| Ag | 1 | 2.314 | 7.399 | 39.363 | 77.852 | 51 | 0.21 | 0.05 |
| Sb | 1 | 1.956 | 22.410 | 44.439 | 80.548 | 590 | 1.78 | 0.47 |
| Sb | 1 | 1.956 | 22.458 | 44.475 | 80.570 | 594 | 1.80 | 0.47 |
| Sb | 1 | 1.974 | 22.338 | 44.396 | 80.525 | 585 | 1.77 | 0.47 |
| Sb | 1 | 1.971 | 22.254 | 44.337 | 80.490 | 578 | 1.75 | 0.46 |
| Sb | 1 | 1.941 | 22.509 | 44.471 | 80.566 | 594 | 1.79 | 0.47 |
| Sb | 1 | 1.972 | 22.271 | 44.396 | 80.525 | 585 | 1.77 | 0.47 |
| Sb | 1 | 1.966 | 22.216 | 44.331 | 80.489 | 578 | 1.75 | 0.46 |
| Sb | 1 | 1.938 | 22.447 | 44.463 | 80.563 | 593 | 1.79 | 0.47 |
| Sb | 1 | 1.959 | 22.296 | 44.377 | 80.514 | 583 | 1.76 | 0.47 |
| Tl | 1 | 2.523 | 5.339 | 39.076 | 77.707 | 49 | 0.06 | 0.01 |
| Tl | 1 | 2.560 | 5.593 | 39.094 | 77.716 | 52 | 0.06 | 0.02 |

### Limits

As a test, six supercells were drawn from the harmonic phonons' own distribution of displacements, with zero-point motion. This is the rms force that the harmonic constants miss in them, as a share of the whole, at the first of 100, 300 and 600 K where it passes 40%. The test's supercell is smaller than the phonons', and has harmonic constants of its own. A large share need not shift an element's mean frequency much.

| T (K) | All atoms of S10 | Li | O | Rb | Ag | Sb | Tl |
| --- | --- | --- | --- | --- | --- | --- | --- |
| 300 | 20% | 33% | 19% | 26% | 43% | 19% | 45% |

The motion is harmonic, so the peaks are symmetric. These values have no error bar of their own. With the force constants interpolated between the supercell's own wave vectors, S10 has imaginary modes down to 0.53i THz, which are left out of any sum that meets them. At q = (−1/12, 1/6, 1/12) in the conventional cell's reciprocal axes, interpolation gives 0.52i THz, and a supercell that holds that wave vector gives 0.36 THz. So that mode is an artefact of the interpolation. False softness tends to overstate the atoms' thermal motion, and makes other values that hang on the lowest modes less sure. For Tl in S10 45% of the rms force isn't harmonic at 300 K, so that element's motion is rough from there. No separate long-range electric term is added to the phonons, so the splitting of longitudinal from transverse optical modes is missing at Γ and rough near it.

## Optical properties of Rb3Li2Tl2Ag2Sb9O27 in polymorph S10

It is one ordered structure, in space group P1.

#### Set-up

The cell has 45 atoms, and these vectors in Å, which fix the axes x, y and z and all fractional coordinates: a₁ = (8.4007, 0.0242, -0.0130); a₂ = (3.7250, 8.2738, 0.0048); a₃ = (1.4305, -0.2061, 9.4454). The ground state is that of r²SCAN+rVV10 in VASP, at 600 eV on a 3×2×2 mesh, with 398 valence electrons.

```
       N       E                     dE             d eps       ncg     rms          rms(c)
DAV:   1    -0.650048816000E+03   -0.65005E+03   -0.86144E+00  7240   0.345E+01    0.150E+01
DAV:   2    -0.649998534617E+03    0.50281E-01   -0.10385E+00  7488   0.170E+01    0.111E+01
DAV:   3    -0.650061020188E+03   -0.62486E-01   -0.86887E-01  7488   0.115E+01    0.507E+00
DAV:   4    -0.649996871320E+03    0.64149E-01   -0.29457E-01  7544   0.819E+00    0.176E+00
DAV:   5    -0.650002235156E+03   -0.53638E-02   -0.56574E-02  7680   0.178E+00    0.101E+00
DAV:   6    -0.650002908201E+03   -0.67305E-03   -0.20247E-02  7632   0.136E+00    0.489E-01
DAV:   7    -0.650003430108E+03   -0.52191E-03   -0.84861E-03  7680   0.781E-01    0.114E+00
DAV:   8    -0.650003856503E+03   -0.42640E-03   -0.42635E-03  7680   0.491E-01    0.144E+00
DAV:   9    -0.650004140442E+03   -0.28394E-03   -0.28017E-03  7680   0.393E-01    0.166E+00
DAV:  10    -0.650004607809E+03   -0.46737E-03   -0.22818E-03  7680   0.435E-01    0.198E+00
DAV:  11    -0.650004947078E+03   -0.33927E-03   -0.13487E-03  7632   0.254E-01    0.229E+00
DAV:  12    -0.650005089744E+03   -0.14267E-03   -0.73424E-04  7664   0.210E-01    0.247E+00
DAV:  13    -0.650004698581E+03    0.39116E-03   -0.73176E-04  7608   0.277E-01    0.227E+00
DAV:  14    -0.650005024468E+03   -0.32589E-03   -0.48720E-04  7032   0.229E-01    0.267E+00
DAV:  15    -0.650005101209E+03   -0.76741E-04   -0.21750E-04  5216   0.100E-01    0.278E+00
DAV:  16    -0.650004571912E+03    0.52930E-03   -0.75712E-04  6912   0.342E-01    0.220E+00
DAV:  17    -0.650004466117E+03    0.10579E-03   -0.55013E-04  6896   0.187E-01    0.161E+00
DAV:  18    -0.650004452745E+03    0.13372E-04   -0.19678E-04  5888   0.120E-01    0.787E-01
DAV:  19    -0.650004449217E+03    0.35283E-05   -0.14554E-04  5000   0.123E-01    0.396E-01
DAV:  20    -0.650004461359E+03   -0.12142E-04   -0.88420E-05  3504   0.752E-02
   1 F= -.65000446E+03 E0= -.65000446E+03  d E =-.349459E-93
```

Its density was then held while many empty bands were found on other meshes. ε₂ is the sum of the squared dipoles of all the vertical transitions at each energy, broadened by Gaussians of 0.1 eV, since tetrahedra need too much memory in so large a cell. This treats electrons and holes as independent, so it has no excitons, no local fields and no transitions that need a phonon. These are the optical run's main settings.

```
ENCUT = 600
NBANDS = 390
ISMEAR = 0
SIGMA = 0.1
METAGGA = R2SCAN
LUSE_VDW = True
BPARAM = 11.95
CPARAM = 0.0093
ICHARG = 11
LOPTICS = True
OMEGAMAX = 120
NEDOS = 12001
CSHIFT = 1e-06
```

#### Convergence

On the 3×2×2 mesh VASP's real part begins with the static tensor:

```
  frequency dependent      REAL DIELECTRIC FUNCTION (independent particle, no local field effects) density-density
     E(ev)        X           Y           Z
    0.000000    3.801890    4.035405    3.849568
```

On the 4×3×3 mesh VASP's real part begins with the static tensor:

```
  frequency dependent      REAL DIELECTRIC FUNCTION (independent particle, no local field effects) density-density
     E(ev)        X           Y           Z
    0.000000    3.797516    4.019597    3.847830
```

| Mesh | Distinct points | Bands | Complete to (eV) | Least direct gap (eV) | ε₁(0) along x | Along y | Along z | Mean |
| --- | --- | --- | --- | --- | --- | --- | --- | --- |
| 3×2×2 | 8 | 400 | 24.78 | 2.180 | 3.802 | 4.035 | 3.849 | 3.895 |
| 4×3×3 | 19 | 400 | 24.83 | 2.180 | 3.797 | 4.019 | 3.847 | 3.888 |

A run is complete up to its top band's lowest level, measured from the valence top. VASP rounds the number of bands up to suit its processors, so two meshes can have unlike numbers. The finer mesh is the one used from here on. As a check, the static limit was also summed directly from the dipoles at the mesh's points, as ε = 1 + (8π e²/V) Σ w r²/ΔE, where r² is the squared dipole as a mean over x, y and z, with e² = 14.400 eV Å, V = 655.83 Å³ and w each point's weight with its spins. That gives 3.888, against 3.888 from VASP. Up to 22 eV, where both runs are complete, this sum is 3.773 on the coarser mesh and 3.766 on the finer. The table shows how this sum and the oscillator strengths build up with the transitions' energy.

| Up to (eV) | ε₁(0) so far | Electrons' worth of strength |
| --- | --- | --- |
| 3 | 1.111 | 0.38 |
| 4 | 1.356 | 1.78 |
| 5 | 1.575 | 3.92 |
| 6 | 1.797 | 7.11 |
| 7 | 2.027 | 11.75 |
| 8 | 2.274 | 18.42 |
| 9 | 2.537 | 27.43 |
| 10 | 2.768 | 37.34 |
| 12 | 3.090 | 55.52 |
| 14 | 3.291 | 71.56 |
| 16 | 3.441 | 87.74 |
| 18 | 3.585 | 107.38 |
| 20 | 3.693 | 125.88 |
| 22 | 3.766 | 140.99 |
| 24 | 3.806 | 151.12 |
| 26 | 3.834 | 159.23 |
| 28 | 3.847 | 163.80 |
| 30 | 3.854 | 166.61 |
| all | 3.888 | 195.63 |

A complete set of bands would give about the cell's 398 electrons, so 202 are missing, all in transitions above 24.83 eV. One electron's strength at the energy ΔE adds (4π e² ħ²/mV)/ΔE² = 2.10 eV²/ΔE² to the static permittivity. So the permittivity here is too low, by at most 202 × 2.10/24.83² = 0.69, and by less as far as those transitions lie higher.

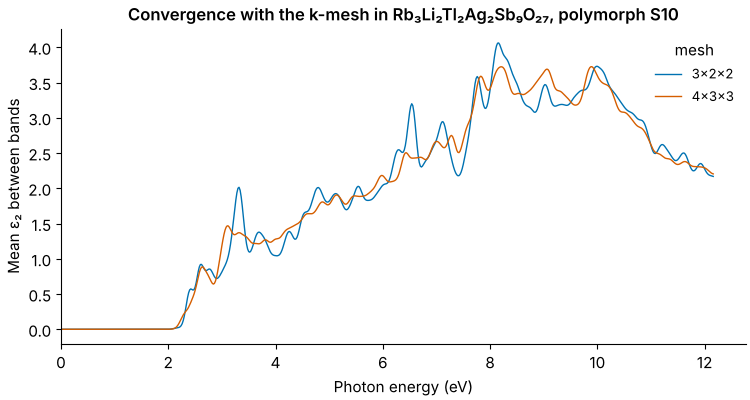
The mean ε₂ of transitions between bands on each k-mesh, as calculated, with no shift and no further smoothing.

#### The gap

The band edges were sought on the finer mesh and in a further run at the held density, at Γ and at the band edges' own points. These are VASP's levels in eV round the gap, where the edges and the least direct gap lie.

```
 k-point     2 :       0.3333   -0.3333    0.3333
  band No.  band energies     occupation
    198       2.7810      2.00000
    199       3.0821      2.00000
    200       5.7618      0.00000
    201       6.1207      0.00000
 k-point     1 :       0.0000    0.0000    0.0000
  band No.  band energies     occupation
    198       2.7001      2.00000
    199       3.0075      2.00000
    200       5.1871      0.00000
    201       6.3455      0.00000
```

So r²SCAN+rVV10 has the valence top at (0.333, -0.333, 0.333) and the conduction bottom at Γ, and its gap is 5.1871 − 3.0821 = 2.105 eV. The least direct gap is 2.180 eV, at Γ.

A semilocal functional tends to make gaps too narrow, so the levels were calculated again in the hybrid HSE06. A gap needs fewer k-points than a spectrum does. It was run at 500 eV on a 2×2×2 mesh, with the band edges' own points added at no weight where the mesh lacks them. r²SCAN was run first with the same settings and no rVV10, to give the starting orbitals and a gap to compare with.

```
 k-point     7 :       0.0000    0.5000    0.5000
  band No.  band energies     occupation
    198       2.7524      2.00000
    199       3.1020      2.00000
    200       5.8210      0.00000
    201       6.3679      0.00000
 k-point     1 :       0.0000    0.0000    0.0000
  band No.  band energies     occupation
    198       2.7170      2.00000
    199       3.0248      2.00000
    200       5.2317      0.00000
    201       6.4008      0.00000
```

Its gap is 5.2317 − 3.1020 = 2.130 eV, and its least direct gap among these few points 2.207 eV. The hybrid then took these settings and cycles.

```
ENCUT = 500
NBANDS = 216
GGA = PE
LHFCALC = True
HFSCREEN = 0.20787
PRECFOCK = Fast
```

```
       N       E                     dE             d eps       ncg     rms          rms(c)
DAV:   1    -0.314759566159E+03   -0.31476E+03   -0.57082E+00  6848   0.164E+01    0.481E+00
DAV:   2    -0.314852749440E+03   -0.93183E-01   -0.73247E-01  7704   0.698E+00    0.609E+00
DAV:   3    -0.314855615754E+03   -0.28663E-02   -0.10099E-01  6864   0.230E+00    0.498E+00
DAV:   4    -0.314856265347E+03   -0.64959E-03   -0.40774E-02  5960   0.140E+00    0.429E+00
DAV:   5    -0.314857272000E+03   -0.10067E-02   -0.18116E-02  5176   0.985E-01    0.331E+00
DAV:   6    -0.314857473052E+03   -0.20105E-03   -0.66224E-03  3864   0.707E-01    0.273E+00
DAV:   7    -0.314857456481E+03    0.16571E-04   -0.32386E-03  2856   0.601E-01
   1 F= -.31485746E+03 E0= -.31485746E+03  d E =-.391420-117
```

These are its levels at every point that was run.

```
 k-point     1 :       0.0000    0.0000    0.0000
  band No.  band energies     occupation
    198       1.9717      2.00000
    199       2.4772      2.00000
    200       5.4454      0.00000
    201       6.6467      0.00000
 k-point     2 :       0.5000    0.0000    0.0000
  band No.  band energies     occupation
    198       2.1906      2.00000
    199       2.4957      2.00000
    200       5.9139      0.00000
    201       6.2189      0.00000
 k-point     3 :       0.0000    0.5000    0.0000
  band No.  band energies     occupation
    198       2.1419      2.00000
    199       2.4920      2.00000
    200       5.9166      0.00000
    201       6.5177      0.00000
 k-point     4 :       0.5000    0.5000    0.0000
  band No.  band energies     occupation
    198       2.1653      2.00000
    199       2.5654      2.00000
    200       5.9614      0.00000
    201       6.7300      0.00000
 k-point     5 :       0.0000    0.0000    0.5000
  band No.  band energies     occupation
    198       2.1039      2.00000
    199       2.5002      2.00000
    200       5.9138      0.00000
    201       5.9621      0.00000
 k-point     6 :       0.5000    0.0000    0.5000
  band No.  band energies     occupation
    198       2.2289      2.00000
    199       2.5467      2.00000
    200       5.7047      0.00000
    201       6.5317      0.00000
 k-point     7 :       0.0000    0.5000    0.5000
  band No.  band energies     occupation
    198       2.1221      2.00000
    199       2.5464      2.00000
    200       6.0753      0.00000
    201       6.6414      0.00000
 k-point     8 :       0.5000    0.5000    0.5000
  band No.  band energies     occupation
    198       2.2229      2.00000
    199       2.5529      2.00000
    200       6.2360      0.00000
    201       6.6805      0.00000
 k-point     9 :       0.3333   -0.3333    0.3333
  band No.  band energies     occupation
    198       2.1978      2.00000
    199       2.5599      2.00000
    200       6.0556      0.00000
    201       6.4332      0.00000
```

The valence top lies at (0.5, 0.5, 0) and the conduction bottom at Γ, so the gap is 5.4454 − 2.5654 = 2.880 eV. Among these points the least direct gap is 2.968 eV, at Γ. At the same settings the hybrid thus changes the gap by +0.750 eV. Those settings, with no rVV10, a lower cutoff and fewer points, take the gap from r²SCAN+rVV10's 2.105 to 2.130 eV, which no error bar here covers. Against the gap of the spectrum's own bands, HSE06's lies 2.8800 − 2.1050 = 0.7750 eV higher. Moving all their empty levels up by that puts their least direct gap at 2.180 + 0.775 = 2.95 eV.

For an error bar both were run again on a 2×1×1 mesh. First r²SCAN, then HSE06:

```
 k-point     3 :       0.3333   -0.3333    0.3333
  band No.  band energies     occupation
    198       2.8064      2.00000
    199       3.0894      2.00000
    200       5.8102      0.00000
    201       6.1712      0.00000
 k-point     1 :       0.0000    0.0000    0.0000
  band No.  band energies     occupation
    198       2.7291      2.00000
    199       3.0177      2.00000
    200       5.2363      0.00000
    201       6.3949      0.00000
```

```
 k-point     3 :       0.3333   -0.3333    0.3333
  band No.  band energies     occupation
    198       2.2027      2.00000
    199       2.5713      2.00000
    200       6.0534      0.00000
    201       6.4312      0.00000
 k-point     1 :       0.0000    0.0000    0.0000
  band No.  band energies     occupation
    198       1.9609      2.00000
    199       2.4611      2.00000
    200       5.4736      0.00000
    201       6.6513      0.00000
```

Here the gaps are 5.2363 − 3.0894 = 2.147 eV and 5.4736 − 2.5713 = 2.902 eV, so the hybrid's change is +0.755 eV. HSE06's gaps on the two meshes differ by |2.8800 − 2.9023| = 0.0223 eV.

Heavy atoms' orbitals make up part of the band edges, so r²SCAN was also run with spinors and spin–orbit coupling, self-consistently on a 2×2×2 mesh with the band edges' own points added. These are the edges without the coupling, and then with it, where each level holds one electron.

```
 k-point     7 :       0.0000    0.5000    0.5000
  band No.  band energies     occupation
    198       2.5228      2.00000
    199       2.8725      2.00000
    200       5.5914      0.00000
    201       6.1387      0.00000
 k-point     1 :       0.0000    0.0000    0.0000
  band No.  band energies     occupation
    198       2.4873      2.00000
    199       2.7953      2.00000
    200       5.0025      0.00000
    201       6.1711      0.00000
```

```
 k-point     9 :       0.3333   -0.3333    0.3333
  band No.  band energies     occupation
    395       2.5642      1.00000
    396       2.6001      1.00000
    397       2.8682      1.00000
    398       2.8903      1.00000
    399       5.5446      0.00000
    400       5.5614      0.00000
    401       5.9022      0.00000
    402       5.9142      0.00000
 k-point     1 :       0.0000    0.0000    0.0000
  band No.  band energies     occupation
    395       2.5244      1.00000
    396       2.5244      1.00000
    397       2.8073      1.00000
    398       2.8073      1.00000
    399       4.9995      0.00000
    400       4.9995      0.00000
    401       6.0934      0.00000
    402       6.0934      0.00000
```

The gap goes from 5.0025 − 2.8725 = 2.130 eV to 4.9995 − 2.8903 = 2.109 eV, a change of -0.021 eV. Added to HSE06's gap, that gives 2.86 eV. The spectrum below leaves the coupling out.

#### Which transitions are allowed

A transition's oscillator strength along an axis is f = ΔE |r|² / (ħ²/2m), with r the dipole between its two states, read from VASP's file WAVEDER. It is added up over degenerate levels, for one spin. ħ²/2m is 3.810 eV Å². Here and below, physical constants are CODATA's. V1 is the highest filled band and C1 the lowest empty one. Here a transition counts as allowed if f reaches 0.05 along some axis, as forbidden if it stays under 0.001, and as weak in between. These are the lowest at the points of the further run, among those from at most the 11 highest filled bands to at most the 7 lowest empty ones, with r²SCAN+rVV10's own energies.

At Γ:

| ΔE (eV) | From | To | r² along x, y, z (Å²) | f along x | f along y | f along z | Kind |
| --- | --- | --- | --- | --- | --- | --- | --- |
| 2.180 | V1 (O p 50%, Tl s 24% and Ag d 20%) | C1 (O p 32%, Sb s 31%, O s 14% and Tl s 10%) | 0.0091, 0.0003, 0.0579 | 0.0052 | 0.0002 | 0.0331 | weak |
| 2.487 | V2 (Ag d 50% and O p 46%) | C1 (O p 32%, Sb s 31%, O s 14% and Tl s 10%) | 0.0005, 0.0073, 0.0022 | 0.0003 | 0.0048 | 0.0014 | weak |
| 2.536 | V3 (O p 61% and Ag d 29%) | C1 (O p 32%, Sb s 31%, O s 14% and Tl s 10%) | 0.0309, 0.1026, 0.0019 | 0.0206 | 0.0683 | 0.0012 | allowed |
| 2.607 | V4 (O p 56% and Ag d 34%) | C1 (O p 32%, Sb s 31%, O s 14% and Tl s 10%) | 0.0004, 0.0006, 0.0103 | 0.0002 | 0.0004 | 0.0070 | weak |
| 2.710 | V5 (O p 74% and Ag d 16%) | C1 (O p 32%, Sb s 31%, O s 14% and Tl s 10%) | 0.0075, 0.0676, 0.0003 | 0.0053 | 0.0481 | 0.0002 | weak |
| 2.772 | V6 (O p 64% and Ag d 32%) | C1 (O p 32%, Sb s 31%, O s 14% and Tl s 10%) | 0.0032, 0.0229, 0.0167 | 0.0024 | 0.0166 | 0.0121 | weak |
| 2.936 | V7 (O p 78% and Ag d 14%) | C1 (O p 32%, Sb s 31%, O s 14% and Tl s 10%) | 0.0014, 0.0224, 0.0099 | 0.0011 | 0.0173 | 0.0076 | weak |
| 2.959 | V8 (O p 86% and Ag d 10%) | C1 (O p 32%, Sb s 31%, O s 14% and Tl s 10%) | 0.0156, 0.2521, 0.0161 | 0.0121 | 0.1958 | 0.0125 | allowed |
| 2.983 | V9 (O p 84% and Ag d 11%) | C1 (O p 32%, Sb s 31%, O s 14% and Tl s 10%) | 0.0602, 0.0094, 0.0107 | 0.0471 | 0.0074 | 0.0084 | weak |
| 3.046 | V10 (O p 81% and Ag d 12%) | C1 (O p 32%, Sb s 31%, O s 14% and Tl s 10%) | 0.0001, 0.0069, 0.0419 | 0.0001 | 0.0055 | 0.0335 | weak |
| 3.087 | V11 (O p 87%) | C1 (O p 32%, Sb s 31%, O s 14% and Tl s 10%) | 0.0023, 0.0066, 0.0167 | 0.0019 | 0.0053 | 0.0135 | weak |
| 3.338 | V1 (O p 50%, Tl s 24% and Ag d 20%) | C2 (O p 32%, Tl p 26% and Ag s 12%) | 0.0609, 0.4001, 0.0048 | 0.0533 | 0.3506 | 0.0042 | allowed |

At (0.333, -0.333, 0.333):

| ΔE (eV) | From | To | r² along x, y, z (Å²) | f along x | f along y | f along z | Kind |
| --- | --- | --- | --- | --- | --- | --- | --- |
| 2.680 | V1 (O p 48%, Tl s 27% and Ag d 20%) | C1 (O p 39%, Sb s 25% and O s 12%) | 0.0046, 0.3991, 0.2217 | 0.0033 | 0.2807 | 0.1559 | allowed |
| 2.981 | V2 (O p 61% and Ag d 31%) | C1 (O p 39%, Sb s 25% and O s 12%) | 0.0509, 0.0306, 0.0037 | 0.0398 | 0.0240 | 0.0029 | weak |
| 3.039 | V1 (O p 48%, Tl s 27% and Ag d 20%) | C2 (O p 41%, Sb s 25% and O s 11%) | 0.2571, 0.0299, 0.1238 | 0.2050 | 0.0238 | 0.0988 | allowed |
| 3.065 | V3 (O p 56%, Ag d 20% and Tl s 18%) | C1 (O p 39%, Sb s 25% and O s 12%) | 0.1386, 0.0170, 0.1524 | 0.1115 | 0.0136 | 0.1226 | allowed |
| 3.155 | V4 (O p 51% and Ag d 41%) | C1 (O p 39%, Sb s 25% and O s 12%) | 0.0351, 0.0067, 0.0026 | 0.0291 | 0.0056 | 0.0022 | weak |
| 3.201 | V5 (O p 60% and Ag d 31%) | C1 (O p 39%, Sb s 25% and O s 12%) | 0.0010, 0.0291, 0.0314 | 0.0009 | 0.0244 | 0.0264 | weak |
| 3.340 | V2 (O p 61% and Ag d 31%) | C2 (O p 41%, Sb s 25% and O s 11%) | 0.0221, 0.0317, 0.0120 | 0.0194 | 0.0278 | 0.0106 | weak |
| 3.347 | V6 (O p 67% and Ag d 27%) | C1 (O p 39%, Sb s 25% and O s 12%) | 0.0304, 0.0008, 0.0030 | 0.0267 | 0.0007 | 0.0027 | weak |
| 3.424 | V3 (O p 56%, Ag d 20% and Tl s 18%) | C2 (O p 41%, Sb s 25% and O s 11%) | 0.0062, 0.0436, 0.0118 | 0.0056 | 0.0392 | 0.0106 | weak |
| 3.444 | V7 (O p 61% and Ag d 33%) | C1 (O p 39%, Sb s 25% and O s 12%) | 0.0233, 0.0046, 0.0081 | 0.0211 | 0.0042 | 0.0073 | weak |
| 3.489 | V8 (O p 85% and Ag d 11%) | C1 (O p 39%, Sb s 25% and O s 12%) | 0.0181, 0.0104, 0.0002 | 0.0165 | 0.0095 | 0.0002 | weak |
| 3.513 | V4 (O p 51% and Ag d 41%) | C2 (O p 41%, Sb s 25% and O s 11%) | 0.0212, 0.0218, 0.0122 | 0.0195 | 0.0201 | 0.0112 | weak |

The lowest transition, at Γ, goes from O p 50%, Tl s 24% and Ag d 20% to O p 32%, Sb s 31%, O s 14% and Tl s 10%. It is weak, with f = 0.033 along z. The lowest allowed one at the points listed lies 0.356 eV higher, at Γ.

#### The spectrum

These are rows of VASP's imaginary part, every 0.1 eV and then every 0.5, on the 4×3×3 mesh, from just under the gap, before any shift.

```
  frequency dependent IMAGINARY DIELECTRIC FUNCTION (independent particle, no local field effects) density-density
     E(ev)      X         Y         Z
    1.900000    0.000001    0.000000    0.000007
    2.000000    0.000126    0.000018    0.000727
    2.100000    0.004298    0.001573    0.018780
    2.200000    0.048113    0.023870    0.177567
    2.300000    0.126337    0.106144    0.465085
    2.400000    0.182968    0.437089    0.444654
    2.500000    0.233509    0.886016    0.450446
    2.600000    0.437294    1.359740    0.770330
    2.700000    0.686536    1.066581    0.757995
    2.800000    0.669051    0.806327    0.568533
    2.900000    0.842794    0.666447    0.725758
    3.000000    1.284413    0.853954    1.409256
    3.100000    1.385910    1.269195    1.735829
    3.200000    1.139914    1.717849    1.259528
    3.300000    1.005762    2.158261    0.897132
    3.400000    1.112900    1.772592    1.130277
    3.500000    0.982207    1.637298    1.208952
    3.600000    0.875693    1.514436    1.270004
    3.700000    0.944401    1.239810    1.407357
    3.800000    1.081093    1.232253    1.522683
    3.900000    1.178069    1.106631    1.427549
    4.000000    1.285578    1.063983    1.477743
    4.100000    1.371083    1.081754    1.468319
    4.200000    1.454664    1.243451    1.517439
    4.300000    1.452408    1.310579    1.580553
    4.400000    1.521191    1.387892    1.558427
    4.500000    1.652157    1.522361    1.531625
    4.600000    1.665838    1.624379    1.643864
    4.700000    1.667800    1.575679    1.698742
    4.800000    1.741805    1.637286    1.873489
    4.900000    1.723098    1.689418    1.987461
    5.000000    1.760210    1.620804    1.938483
    5.100000    1.865643    1.678293    2.123571
    5.200000    1.761746    1.642049    2.163047
    5.300000    1.683408    1.533230    2.094931
    5.400000    1.823933    1.574430    2.176419
    5.500000    1.916071    1.625803    2.138469
    5.600000    1.976782    1.623157    2.063439
    5.700000    1.957475    1.683035    2.090839
    5.800000    2.003959    1.771350    2.138027
    5.900000    2.234346    1.906066    2.148133
    6.000000    2.328515    1.941621    2.261294
    6.100000    2.252008    1.833825    2.201496
    6.200000    2.187994    1.991092    2.124907
    6.300000    2.190099    2.333848    2.098133
    6.400000    2.358389    2.964522    2.093850
    6.500000    2.480535    2.811604    2.046865
    6.600000    2.540339    2.781887    1.977511
    6.700000    2.544686    2.943165    1.837189
    6.800000    2.552807    2.829720    1.856385
    6.900000    2.636780    3.000673    1.930175
    7.000000    2.720552    3.342240    1.935756
    7.100000    2.505971    3.485600    1.816310
    7.200000    2.543114    3.430277    1.917379
    7.300000    2.779046    3.277510    2.129124
    7.400000    2.459025    2.852264    2.224952
    7.500000    2.442720    3.209271    2.369132
    7.600000    2.666511    3.677377    2.477052
    7.700000    2.916865    4.043413    2.672197
    7.800000    3.056845    4.510752    3.141710
    7.900000    2.939760    3.940728    3.491647
    8.000000    2.865027    3.805190    3.566747
    8.100000    3.112127    4.226371    3.571687
    8.200000    3.278720    4.434378    3.431863
    8.300000    3.240203    4.492215    3.170446
    8.400000    3.040041    3.949295    3.154628
    8.500000    3.025158    3.672506    3.323006
    8.600000    3.019359    3.589577    3.382770
    8.700000    3.055539    3.697997    3.346304
    8.800000    3.055202    3.855945    3.387882
    8.900000    3.113660    4.050789    3.474288
    9.000000    3.264426    4.141608    3.531287
    9.100000    3.292599    4.122096    3.535328
    9.200000    3.097361    3.860782    3.382551
    9.300000    3.150192    3.690467    3.347066
    9.400000    3.120152    3.736330    3.052137
    9.500000    3.077819    3.716814    2.857454
    9.600000    3.040459    3.666851    2.841197
    9.700000    3.148617    3.709080    2.991928
    9.800000    3.485362    4.031256    3.254166
    9.900000    3.620081    4.144025    3.387594
   10.000000    3.539467    3.972454    3.284537
   10.100000    3.470194    3.696554    3.327199
   10.200000    3.457187    3.404273    3.482585
   10.300000    3.379458    3.103562    3.451367
   10.400000    3.234123    2.880689    3.208434
   10.500000    3.240067    2.809033    3.174017
   10.600000    3.167775    2.745362    3.136401
   10.700000    3.046926    2.646792    3.077255
   10.800000    3.087369    2.542640    2.970504
   10.900000    3.074710    2.462285    2.800276
   11.000000    2.861527    2.334470    2.630209
   11.100000    2.689559    2.265170    2.565552
   11.200000    2.581816    2.198905    2.607285
   11.300000    2.566303    2.089514    2.595382
   11.400000    2.513214    2.111113    2.546963
   11.500000    2.461194    2.104062    2.453687
   11.600000    2.575879    2.110115    2.427485
   11.700000    2.540648    2.127567    2.394993
   11.800000    2.448089    2.137840    2.345725
   11.900000    2.412849    2.178076    2.301316
   12.000000    2.357301    2.226109    2.274339
   12.100000    2.291225    2.219315    2.191705
   12.500000    2.102182    2.172213    2.080251
   13.000000    2.099651    2.115351    1.836052
   13.500000    2.136277    2.011177    1.770194
   14.000000    1.870382    1.876175    1.746868
   14.500000    1.726624    1.641663    1.587755
   15.000000    1.752318    1.809268    1.607152
   15.500000    1.798733    1.978121    1.783756
   16.000000    1.908753    2.061660    1.985598
   16.500000    1.950700    1.920818    2.060020
   17.000000    1.799169    1.849853    2.014212
   17.500000    1.890081    1.794304    1.985132
   18.000000    1.722825    1.581674    1.853228
   18.500000    1.685215    1.511471    1.729364
   19.000000    1.726996    1.493219    1.722488
   19.500000    1.508141    1.545844    1.591682
   20.000000    1.488056    1.514747    1.504277
   20.500000    1.443590    1.374370    1.535354
   21.000000    1.184580    1.150796    1.308279
   21.500000    0.947857    0.953222    0.977776
   22.000000    0.848917    0.837447    0.824576
   22.500000    0.780441    0.768623    0.777626
   23.000000    0.718327    0.707331    0.736026
   23.500000    0.686584    0.674335    0.703415
   24.000000    0.639530    0.601461    0.640902
```

Every transition under 30 eV was moved up by the 0.775 eV that brings the gap to HSE06's, with its dipole kept, and ε₁ was found again. That takes the mean static permittivity from 3.89 to 3.62, with principal values from 3.46 to 3.78.

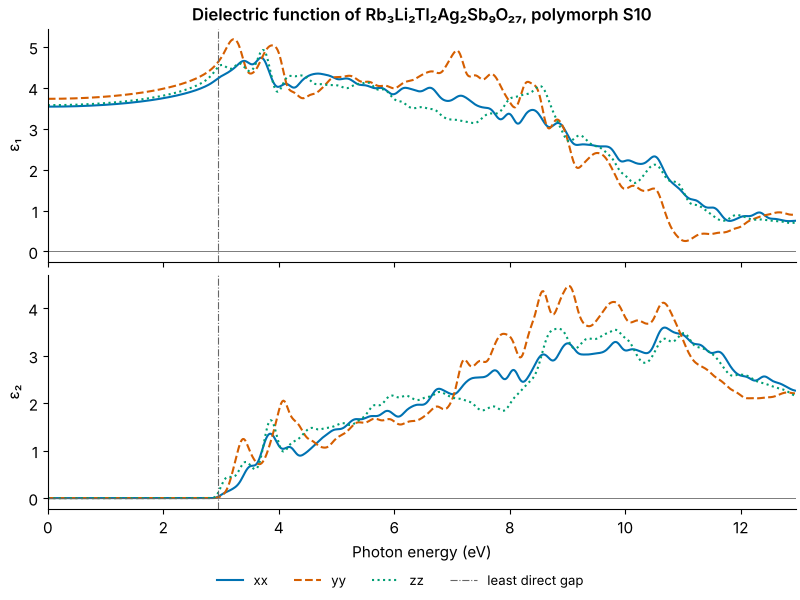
The real (top) and imaginary (bottom) diagonal parts of the dielectric tensor from independent transitions in r²SCAN+rVV10, moved up by 0.77 eV to HSE06's gap, smoothed by 0.05 eV.

The table gives the tensor that results, in the axes above, each value as a mean over 0.02 eV. The complex index is n + ik = √ε, the absorption coefficient is α = 4πk/λ, and the reflectance face on is |(√ε − 1)/(√ε + 1)|². In the table n, k and α are those of the mean of the tensor's diagonal, and R is the mean over its three principal polarisations.

| Energy (eV) | ε₁ xx | ε₁ yy | ε₁ zz | ε₁ xy | ε₁ xz | ε₁ yz | ε₂ xx | ε₂ yy | ε₂ zz | ε₂ xy | ε₂ xz | ε₂ yz | n | k | α (1/µm) | R (%) |
| --- | --- | --- | --- | --- | --- | --- | --- | --- | --- | --- | --- | --- | --- | --- | --- | --- |
| 0.0 | 3.54 | 3.73 | 3.58 | 0.11 | 0.05 | -0.02 | 0.00 | 0.00 | 0.00 | 0.00 | 0.00 | 0.00 | 1.901 | 0.000 | 0.00 | 9.6 |
| 0.5 | 3.55 | 3.74 | 3.59 | 0.11 | 0.05 | -0.02 | 0.00 | 0.00 | 0.00 | 0.00 | 0.00 | 0.00 | 1.904 | 0.000 | 0.00 | 9.7 |
| 1.0 | 3.58 | 3.78 | 3.63 | 0.11 | 0.06 | -0.03 | 0.00 | 0.00 | 0.00 | 0.00 | 0.00 | 0.00 | 1.914 | 0.000 | 0.00 | 9.8 |
| 1.5 | 3.65 | 3.86 | 3.69 | 0.12 | 0.06 | -0.03 | 0.00 | 0.00 | 0.00 | 0.00 | 0.00 | 0.00 | 1.932 | 0.000 | 0.00 | 10.1 |
| 2.0 | 3.75 | 3.98 | 3.81 | 0.13 | 0.07 | -0.04 | 0.00 | 0.00 | 0.00 | 0.00 | 0.00 | 0.00 | 1.961 | 0.000 | 0.00 | 10.5 |
| 2.1 | 3.77 | 4.01 | 3.84 | 0.14 | 0.07 | -0.04 | 0.00 | 0.00 | 0.00 | 0.00 | 0.00 | 0.00 | 1.968 | 0.000 | 0.00 | 10.6 |
| 2.2 | 3.80 | 4.05 | 3.87 | 0.14 | 0.08 | -0.04 | 0.00 | 0.00 | 0.00 | 0.00 | 0.00 | 0.00 | 1.977 | 0.000 | 0.00 | 10.8 |
| 2.3 | 3.83 | 4.09 | 3.91 | 0.14 | 0.08 | -0.05 | 0.00 | 0.00 | 0.00 | 0.00 | 0.00 | 0.00 | 1.986 | 0.000 | 0.00 | 10.9 |
| 2.4 | 3.87 | 4.13 | 3.96 | 0.15 | 0.09 | -0.05 | 0.00 | 0.00 | 0.00 | 0.00 | 0.00 | 0.00 | 1.997 | 0.000 | 0.00 | 11.1 |
| 2.5 | 3.91 | 4.19 | 4.01 | 0.15 | 0.10 | -0.06 | 0.00 | 0.00 | 0.00 | 0.00 | 0.00 | 0.00 | 2.009 | 0.000 | 0.00 | 11.2 |
| 2.6 | 3.96 | 4.25 | 4.07 | 0.16 | 0.11 | -0.07 | 0.00 | 0.00 | 0.00 | 0.00 | 0.00 | 0.00 | 2.023 | 0.000 | 0.00 | 11.4 |
| 2.7 | 4.01 | 4.32 | 4.14 | 0.17 | 0.12 | -0.08 | 0.00 | 0.00 | 0.00 | 0.00 | 0.00 | 0.00 | 2.040 | 0.000 | 0.00 | 11.7 |
| 2.8 | 4.08 | 4.41 | 4.25 | 0.17 | 0.14 | -0.10 | 0.00 | 0.00 | 0.00 | 0.00 | 0.00 | 0.00 | 2.061 | 0.000 | 0.00 | 12.0 |
| 2.9 | 4.18 | 4.54 | 4.42 | 0.18 | 0.19 | -0.14 | 0.00 | 0.00 | 0.00 | 0.00 | 0.00 | 0.00 | 2.093 | 0.000 | 0.00 | 12.5 |
| 3.0 | 4.29 | 4.72 | 4.60 | 0.20 | 0.22 | -0.19 | 0.07 | 0.04 | 0.26 | -0.05 | 0.11 | -0.07 | 2.130 | 0.029 | 0.87 | 13.0 |
| 3.1 | 4.35 | 4.99 | 4.48 | 0.31 | 0.15 | -0.18 | 0.13 | 0.14 | 0.48 | -0.05 | 0.16 | -0.14 | 2.147 | 0.058 | 1.83 | 13.3 |
| 3.2 | 4.45 | 5.22 | 4.46 | 0.38 | 0.11 | -0.18 | 0.19 | 0.55 | 0.42 | 0.07 | 0.16 | -0.24 | 2.172 | 0.090 | 2.91 | 13.7 |
| 3.3 | 4.58 | 5.13 | 4.63 | 0.35 | 0.10 | -0.10 | 0.28 | 1.05 | 0.54 | 0.22 | 0.12 | -0.37 | 2.191 | 0.142 | 4.75 | 14.2 |
| 3.4 | 4.69 | 4.56 | 4.52 | 0.16 | 0.15 | 0.15 | 0.51 | 1.34 | 0.80 | 0.26 | 0.19 | -0.42 | 2.152 | 0.205 | 7.06 | 13.9 |
| 3.5 | 4.57 | 4.31 | 4.36 | 0.13 | 0.03 | 0.29 | 0.71 | 0.96 | 0.71 | 0.12 | 0.25 | -0.24 | 2.110 | 0.188 | 6.66 | 13.1 |
| 3.6 | 4.59 | 4.41 | 4.55 | 0.18 | 0.03 | 0.31 | 0.65 | 0.75 | 0.55 | 0.11 | 0.12 | -0.07 | 2.131 | 0.153 | 5.57 | 13.2 |
| 3.7 | 4.80 | 4.71 | 4.98 | 0.24 | 0.18 | 0.22 | 0.96 | 0.70 | 0.85 | 0.06 | 0.26 | 0.05 | 2.206 | 0.189 | 7.09 | 14.4 |
| 3.8 | 4.54 | 4.99 | 4.81 | 0.40 | -0.05 | 0.11 | 1.35 | 0.94 | 1.58 | 0.13 | 0.50 | 0.06 | 2.206 | 0.292 | 11.26 | 14.9 |
| 3.9 | 4.11 | 5.05 | 4.05 | 0.46 | -0.37 | 0.07 | 1.36 | 1.35 | 1.67 | 0.36 | 0.29 | -0.04 | 2.127 | 0.343 | 13.57 | 14.1 |
| 4.0 | 3.99 | 4.94 | 3.84 | 0.34 | -0.32 | 0.18 | 1.07 | 1.85 | 1.11 | 0.65 | 0.03 | -0.04 | 2.088 | 0.322 | 13.05 | 13.3 |
| 4.1 | 4.12 | 4.21 | 4.21 | -0.09 | -0.19 | 0.19 | 1.03 | 2.15 | 0.93 | 0.78 | -0.01 | 0.04 | 2.071 | 0.331 | 13.74 | 13.5 |
| 4.2 | 4.04 | 3.91 | 4.31 | -0.38 | -0.21 | 0.19 | 1.11 | 1.70 | 1.17 | 0.51 | 0.02 | 0.07 | 2.047 | 0.324 | 13.79 | 13.0 |
| 4.3 | 3.98 | 3.86 | 4.27 | -0.41 | -0.25 | 0.19 | 0.92 | 1.62 | 1.21 | 0.22 | -0.11 | 0.17 | 2.033 | 0.308 | 13.41 | 12.6 |
| 4.4 | 4.19 | 3.72 | 4.32 | -0.29 | -0.09 | 0.14 | 0.89 | 1.45 | 1.31 | 0.07 | -0.21 | 0.24 | 2.040 | 0.298 | 13.30 | 12.6 |
| 4.5 | 4.29 | 3.80 | 4.25 | -0.22 | 0.02 | 0.01 | 0.98 | 1.23 | 1.46 | 0.02 | -0.11 | 0.34 | 2.050 | 0.298 | 13.59 | 12.7 |
| 4.6 | 4.34 | 3.84 | 4.10 | -0.16 | -0.06 | -0.19 | 1.10 | 1.21 | 1.49 | -0.01 | -0.05 | 0.24 | 2.046 | 0.310 | 14.43 | 12.7 |
| 4.7 | 4.36 | 3.92 | 4.09 | -0.12 | -0.08 | -0.17 | 1.21 | 1.08 | 1.43 | -0.04 | -0.18 | 0.10 | 2.053 | 0.302 | 14.38 | 12.8 |
| 4.8 | 4.32 | 4.05 | 4.07 | -0.05 | 0.06 | -0.16 | 1.31 | 1.05 | 1.48 | -0.02 | -0.21 | 0.07 | 2.061 | 0.311 | 15.15 | 12.9 |
| 4.9 | 4.29 | 4.24 | 4.07 | -0.06 | 0.14 | -0.17 | 1.41 | 1.12 | 1.48 | 0.01 | -0.16 | 0.02 | 2.074 | 0.323 | 16.02 | 13.2 |
| 5.0 | 4.21 | 4.26 | 4.07 | -0.07 | 0.20 | -0.17 | 1.46 | 1.28 | 1.53 | -0.02 | -0.08 | -0.06 | 2.073 | 0.343 | 17.38 | 13.3 |
| 5.1 | 4.21 | 4.26 | 4.02 | -0.03 | 0.20 | -0.07 | 1.45 | 1.33 | 1.60 | -0.04 | 0.02 | -0.11 | 2.071 | 0.353 | 18.23 | 13.3 |
| 5.2 | 4.24 | 4.30 | 3.97 | -0.02 | 0.12 | 0.00 | 1.56 | 1.42 | 1.53 | -0.01 | 0.07 | -0.08 | 2.074 | 0.363 | 19.11 | 13.4 |
| 5.3 | 4.15 | 4.28 | 4.08 | 0.00 | 0.12 | 0.01 | 1.67 | 1.56 | 1.56 | -0.02 | 0.04 | -0.04 | 2.077 | 0.384 | 20.65 | 13.6 |
| 5.4 | 4.06 | 4.15 | 4.09 | 0.00 | 0.09 | 0.03 | 1.65 | 1.61 | 1.65 | 0.03 | 0.12 | 0.01 | 2.064 | 0.397 | 21.73 | 13.5 |
| 5.5 | 4.07 | 4.15 | 4.13 | -0.07 | 0.00 | -0.04 | 1.68 | 1.57 | 1.73 | 0.03 | 0.08 | 0.06 | 2.068 | 0.402 | 22.39 | 13.6 |
| 5.6 | 4.01 | 4.15 | 4.11 | -0.11 | 0.02 | -0.11 | 1.74 | 1.66 | 1.94 | -0.03 | 0.05 | -0.02 | 2.067 | 0.430 | 24.41 | 13.8 |
| 5.7 | 3.98 | 4.04 | 3.93 | -0.09 | -0.03 | -0.02 | 1.72 | 1.68 | 1.96 | -0.08 | 0.07 | -0.12 | 2.043 | 0.437 | 25.24 | 13.5 |
| 5.8 | 4.01 | 4.05 | 3.98 | -0.07 | -0.07 | 0.08 | 1.79 | 1.62 | 1.97 | -0.12 | -0.05 | -0.01 | 2.051 | 0.437 | 25.71 | 13.7 |
| 5.9 | 3.88 | 4.04 | 3.89 | -0.01 | 0.04 | 0.02 | 1.86 | 1.68 | 2.16 | -0.15 | -0.12 | 0.06 | 2.038 | 0.467 | 27.90 | 13.8 |
| 6.0 | 3.82 | 3.97 | 3.70 | -0.02 | 0.13 | -0.03 | 1.75 | 1.62 | 2.16 | -0.09 | -0.06 | 0.08 | 2.010 | 0.458 | 27.85 | 13.3 |
| 6.1 | 3.95 | 4.06 | 3.68 | -0.09 | 0.12 | -0.07 | 1.70 | 1.53 | 2.10 | -0.16 | -0.01 | 0.07 | 2.023 | 0.439 | 27.17 | 13.3 |
| 6.2 | 4.01 | 4.16 | 3.60 | -0.03 | 0.11 | -0.12 | 1.85 | 1.59 | 2.18 | -0.27 | -0.02 | 0.03 | 2.034 | 0.461 | 28.97 | 13.7 |
| 6.3 | 3.97 | 4.17 | 3.49 | 0.05 | 0.14 | -0.10 | 1.93 | 1.63 | 2.11 | -0.31 | -0.05 | -0.01 | 2.023 | 0.466 | 29.76 | 13.6 |
| 6.4 | 3.92 | 4.25 | 3.51 | 0.14 | 0.24 | -0.10 | 1.98 | 1.63 | 2.05 | -0.31 | 0.00 | -0.04 | 2.027 | 0.466 | 30.20 | 13.7 |
| 6.5 | 3.92 | 4.33 | 3.54 | 0.19 | 0.22 | -0.05 | 1.95 | 1.70 | 2.11 | -0.28 | 0.09 | -0.06 | 2.038 | 0.471 | 31.06 | 13.9 |
| 6.6 | 4.02 | 4.40 | 3.47 | 0.20 | 0.19 | -0.06 | 2.05 | 1.80 | 2.13 | -0.28 | 0.12 | 0.00 | 2.050 | 0.487 | 32.55 | 14.1 |
| 6.7 | 3.95 | 4.40 | 3.49 | 0.27 | 0.18 | -0.12 | 2.28 | 1.94 | 2.19 | -0.36 | 0.18 | -0.03 | 2.053 | 0.520 | 35.30 | 14.5 |
| 6.8 | 3.74 | 4.33 | 3.33 | 0.42 | 0.06 | -0.11 | 2.31 | 1.91 | 2.26 | -0.33 | 0.20 | -0.07 | 2.022 | 0.534 | 36.80 | 14.3 |
| 6.9 | 3.67 | 4.54 | 3.25 | 0.52 | 0.07 | -0.12 | 2.24 | 1.85 | 2.18 | -0.28 | 0.10 | -0.11 | 2.022 | 0.517 | 36.16 | 14.2 |
| 7.0 | 3.69 | 4.78 | 3.22 | 0.65 | 0.11 | -0.04 | 2.18 | 2.04 | 2.11 | -0.15 | 0.09 | -0.15 | 2.041 | 0.517 | 36.68 | 14.3 |
| 7.1 | 3.80 | 5.00 | 3.22 | 0.68 | 0.20 | -0.02 | 2.22 | 2.49 | 2.10 | 0.07 | 0.07 | -0.08 | 2.075 | 0.547 | 39.36 | 14.9 |
| 7.2 | 3.80 | 4.53 | 3.18 | 0.45 | 0.27 | -0.07 | 2.40 | 3.03 | 2.07 | 0.23 | 0.24 | -0.09 | 2.051 | 0.610 | 44.51 | 15.1 |
| 7.3 | 3.70 | 4.23 | 3.16 | 0.38 | 0.13 | -0.07 | 2.51 | 2.75 | 2.04 | 0.05 | 0.37 | -0.12 | 2.016 | 0.603 | 44.63 | 14.7 |
| 7.4 | 3.58 | 4.34 | 3.12 | 0.51 | 0.00 | -0.04 | 2.54 | 2.80 | 1.95 | 0.05 | 0.33 | -0.15 | 2.011 | 0.604 | 45.33 | 14.7 |
| 7.5 | 3.53 | 4.19 | 3.23 | 0.50 | -0.05 | -0.03 | 2.54 | 2.93 | 1.83 | 0.17 | 0.28 | -0.15 | 2.005 | 0.607 | 46.18 | 14.6 |
| 7.6 | 3.51 | 4.25 | 3.36 | 0.51 | -0.07 | -0.02 | 2.56 | 2.82 | 1.87 | 0.13 | 0.19 | -0.16 | 2.017 | 0.599 | 46.16 | 14.7 |
| 7.7 | 3.47 | 4.37 | 3.38 | 0.59 | 0.03 | -0.01 | 2.69 | 3.12 | 1.95 | 0.24 | 0.18 | -0.21 | 2.035 | 0.635 | 49.56 | 15.3 |
| 7.8 | 3.22 | 4.18 | 3.36 | 0.55 | -0.01 | 0.10 | 2.68 | 3.40 | 1.90 | 0.39 | 0.26 | -0.22 | 2.006 | 0.663 | 52.41 | 15.2 |
| 7.9 | 3.25 | 3.86 | 3.54 | 0.41 | -0.01 | 0.12 | 2.46 | 3.48 | 1.81 | 0.46 | 0.20 | -0.15 | 1.993 | 0.648 | 51.85 | 14.9 |
| 8.0 | 3.43 | 3.66 | 3.76 | 0.32 | 0.06 | 0.13 | 2.63 | 3.43 | 1.98 | 0.40 | 0.29 | -0.16 | 2.015 | 0.665 | 53.91 | 15.5 |
| 8.1 | 3.11 | 3.43 | 3.77 | 0.32 | -0.08 | 0.16 | 2.73 | 3.17 | 2.15 | 0.30 | 0.39 | -0.11 | 1.974 | 0.680 | 55.82 | 15.3 |
| 8.2 | 3.17 | 3.88 | 3.82 | 0.50 | -0.17 | 0.17 | 2.41 | 2.86 | 2.27 | 0.32 | 0.33 | -0.08 | 2.004 | 0.626 | 52.06 | 14.9 |
| 8.3 | 3.42 | 4.21 | 3.84 | 0.48 | -0.21 | 0.17 | 2.51 | 3.37 | 2.41 | 0.55 | 0.27 | -0.05 | 2.066 | 0.668 | 56.23 | 16.0 |
| 8.4 | 3.48 | 4.07 | 3.90 | 0.37 | -0.17 | 0.13 | 2.72 | 3.70 | 2.51 | 0.58 | 0.22 | 0.00 | 2.081 | 0.715 | 60.84 | 16.7 |
| 8.5 | 3.38 | 4.00 | 4.07 | 0.34 | -0.15 | 0.07 | 2.97 | 4.19 | 2.76 | 0.73 | 0.29 | -0.07 | 2.105 | 0.785 | 67.66 | 17.8 |
| 8.6 | 3.13 | 3.20 | 3.99 | 0.03 | -0.25 | 0.16 | 3.06 | 4.45 | 3.25 | 0.73 | 0.37 | -0.12 | 2.050 | 0.875 | 76.26 | 18.6 |
| 8.7 | 3.00 | 2.94 | 3.59 | 0.05 | -0.41 | 0.24 | 2.91 | 3.85 | 3.53 | 0.47 | 0.30 | -0.06 | 1.981 | 0.866 | 76.33 | 17.8 |
| 8.8 | 3.16 | 3.29 | 3.25 | 0.19 | -0.46 | 0.24 | 2.91 | 3.91 | 3.57 | 0.53 | 0.18 | 0.02 | 1.996 | 0.867 | 77.34 | 17.9 |
| 8.9 | 3.11 | 3.13 | 2.96 | 0.20 | -0.45 | 0.23 | 3.17 | 4.27 | 3.58 | 0.61 | 0.06 | 0.08 | 1.981 | 0.926 | 83.56 | 18.7 |
| 9.0 | 2.86 | 2.78 | 2.67 | 0.14 | -0.39 | 0.17 | 3.29 | 4.50 | 3.37 | 0.84 | 0.05 | 0.11 | 1.924 | 0.967 | 88.17 | 18.7 |
| 9.1 | 2.61 | 2.14 | 2.73 | -0.25 | -0.45 | 0.16 | 3.17 | 4.39 | 3.12 | 0.81 | 0.04 | 0.11 | 1.849 | 0.963 | 88.82 | 18.4 |
| 9.2 | 2.61 | 2.01 | 2.86 | -0.28 | -0.46 | 0.15 | 3.02 | 3.83 | 3.19 | 0.52 | -0.07 | 0.11 | 1.826 | 0.916 | 85.46 | 17.5 |
| 9.3 | 2.62 | 2.19 | 2.78 | -0.18 | -0.42 | 0.14 | 3.03 | 3.65 | 3.36 | 0.45 | -0.11 | 0.16 | 1.833 | 0.912 | 86.01 | 17.4 |
| 9.4 | 2.61 | 2.33 | 2.62 | -0.12 | -0.45 | 0.08 | 3.03 | 3.60 | 3.36 | 0.45 | -0.15 | 0.17 | 1.829 | 0.910 | 86.71 | 17.2 |
| 9.5 | 2.57 | 2.42 | 2.57 | -0.11 | -0.42 | 0.08 | 3.05 | 3.74 | 3.34 | 0.51 | -0.24 | 0.13 | 1.835 | 0.920 | 88.61 | 17.4 |
| 9.6 | 2.57 | 2.38 | 2.52 | -0.17 | -0.44 | 0.11 | 3.06 | 3.90 | 3.43 | 0.55 | -0.28 | 0.15 | 1.838 | 0.943 | 91.71 | 17.8 |
| 9.7 | 2.57 | 2.22 | 2.38 | -0.22 | -0.45 | 0.09 | 3.14 | 4.09 | 3.48 | 0.56 | -0.44 | 0.22 | 1.828 | 0.976 | 95.93 | 18.3 |
| 9.8 | 2.46 | 1.95 | 2.25 | -0.31 | -0.27 | 0.03 | 3.31 | 4.15 | 3.56 | 0.52 | -0.64 | 0.26 | 1.804 | 1.017 | 101.04 | 18.8 |
| 9.9 | 2.18 | 1.64 | 1.95 | -0.33 | -0.03 | -0.03 | 3.25 | 4.08 | 3.51 | 0.45 | -0.55 | 0.28 | 1.735 | 1.041 | 104.48 | 19.0 |
| 10.0 | 2.22 | 1.50 | 1.87 | -0.33 | -0.06 | -0.17 | 3.08 | 3.78 | 3.36 | 0.40 | -0.52 | 0.25 | 1.695 | 1.005 | 101.87 | 18.2 |
| 10.1 | 2.22 | 1.61 | 1.70 | -0.29 | 0.10 | -0.17 | 3.15 | 3.68 | 3.27 | 0.38 | -0.62 | 0.09 | 1.686 | 0.999 | 102.25 | 18.0 |
| 10.2 | 2.15 | 1.59 | 1.67 | -0.25 | 0.31 | -0.08 | 3.12 | 3.76 | 3.00 | 0.43 | -0.51 | 0.10 | 1.666 | 0.989 | 102.20 | 17.7 |
| 10.3 | 2.13 | 1.47 | 1.82 | -0.34 | 0.36 | -0.14 | 3.07 | 3.70 | 2.85 | 0.51 | -0.32 | 0.14 | 1.657 | 0.968 | 101.04 | 17.4 |
| 10.4 | 2.22 | 1.48 | 2.02 | -0.44 | 0.31 | -0.19 | 3.04 | 3.66 | 2.86 | 0.48 | -0.25 | 0.04 | 1.676 | 0.950 | 100.15 | 17.3 |
| 10.5 | 2.36 | 1.58 | 2.15 | -0.47 | 0.34 | -0.09 | 3.22 | 3.76 | 3.05 | 0.46 | -0.21 | 0.00 | 1.723 | 0.970 | 103.20 | 17.9 |
| 10.6 | 2.21 | 1.37 | 2.06 | -0.60 | 0.33 | -0.08 | 3.55 | 4.11 | 3.31 | 0.49 | -0.16 | 0.07 | 1.731 | 1.055 | 113.38 | 19.7 |
| 10.7 | 1.88 | 0.90 | 1.79 | -0.77 | 0.41 | -0.12 | 3.61 | 4.12 | 3.38 | 0.34 | -0.14 | 0.05 | 1.663 | 1.114 | 120.85 | 20.9 |
| 10.8 | 1.68 | 0.55 | 1.71 | -0.76 | 0.41 | -0.11 | 3.51 | 3.89 | 3.27 | 0.14 | 0.06 | 0.05 | 1.598 | 1.114 | 121.90 | 20.9 |
| 10.9 | 1.59 | 0.37 | 1.70 | -0.73 | 0.26 | -0.14 | 3.47 | 3.63 | 3.35 | 0.03 | 0.10 | 0.02 | 1.567 | 1.111 | 122.79 | 20.9 |
| 11.0 | 1.43 | 0.25 | 1.50 | -0.68 | 0.25 | -0.11 | 3.46 | 3.33 | 3.51 | -0.09 | 0.05 | 0.01 | 1.526 | 1.125 | 125.46 | 21.3 |
| 11.1 | 1.28 | 0.26 | 1.18 | -0.59 | 0.28 | -0.14 | 3.33 | 3.05 | 3.39 | -0.15 | 0.10 | 0.00 | 1.465 | 1.112 | 125.13 | 20.8 |
| 11.2 | 1.27 | 0.37 | 1.14 | -0.54 | 0.24 | -0.12 | 3.23 | 2.86 | 3.19 | -0.20 | 0.16 | -0.03 | 1.442 | 1.073 | 121.81 | 19.7 |
| 11.3 | 1.18 | 0.43 | 1.11 | -0.44 | 0.20 | -0.11 | 3.25 | 2.79 | 3.18 | -0.25 | 0.23 | -0.05 | 1.434 | 1.071 | 122.65 | 19.5 |
| 11.4 | 1.06 | 0.44 | 1.00 | -0.39 | 0.06 | -0.08 | 3.13 | 2.73 | 3.13 | -0.21 | 0.23 | -0.03 | 1.404 | 1.067 | 123.23 | 19.2 |
| 11.5 | 1.08 | 0.42 | 0.89 | -0.39 | 0.05 | -0.13 | 3.04 | 2.61 | 3.05 | -0.24 | 0.16 | -0.03 | 1.379 | 1.051 | 122.47 | 18.9 |
| 11.6 | 1.03 | 0.46 | 0.78 | -0.32 | 0.02 | -0.12 | 3.10 | 2.52 | 2.93 | -0.31 | 0.19 | -0.10 | 1.362 | 1.047 | 123.06 | 18.7 |
| 11.7 | 0.81 | 0.46 | 0.74 | -0.21 | -0.08 | -0.05 | 3.03 | 2.44 | 2.76 | -0.28 | 0.15 | -0.11 | 1.322 | 1.037 | 122.98 | 18.4 |
| 11.8 | 0.73 | 0.49 | 0.79 | -0.19 | -0.11 | -0.02 | 2.81 | 2.31 | 2.59 | -0.22 | 0.02 | -0.07 | 1.290 | 0.996 | 119.13 | 17.4 |
| 11.9 | 0.78 | 0.57 | 0.91 | -0.19 | 0.00 | -0.05 | 2.65 | 2.25 | 2.58 | -0.20 | -0.08 | -0.04 | 1.296 | 0.963 | 116.11 | 16.5 |
| 12.0 | 0.85 | 0.59 | 0.87 | -0.22 | 0.11 | -0.07 | 2.57 | 2.16 | 2.61 | -0.20 | -0.03 | -0.06 | 1.292 | 0.947 | 115.19 | 16.2 |
| 12.1 | 0.87 | 0.72 | 0.83 | -0.19 | 0.12 | -0.04 | 2.57 | 2.09 | 2.59 | -0.26 | 0.04 | -0.08 | 1.295 | 0.934 | 114.49 | 15.7 |
| 12.2 | 0.86 | 0.78 | 0.77 | -0.12 | 0.11 | -0.04 | 2.48 | 2.11 | 2.52 | -0.25 | 0.06 | -0.06 | 1.286 | 0.921 | 113.91 | 15.3 |
| 12.3 | 0.97 | 0.83 | 0.78 | -0.12 | 0.13 | -0.05 | 2.48 | 2.10 | 2.44 | -0.22 | 0.08 | -0.10 | 1.296 | 0.903 | 112.60 | 14.9 |
| 12.4 | 0.91 | 0.88 | 0.78 | -0.10 | 0.12 | 0.01 | 2.59 | 2.12 | 2.42 | -0.26 | 0.15 | -0.10 | 1.301 | 0.914 | 114.88 | 15.1 |
| 12.5 | 0.79 | 0.90 | 0.75 | -0.04 | 0.05 | 0.02 | 2.50 | 2.12 | 2.38 | -0.26 | 0.17 | -0.04 | 1.283 | 0.910 | 115.27 | 15.0 |
| 12.6 | 0.80 | 0.95 | 0.75 | 0.01 | -0.01 | -0.01 | 2.44 | 2.14 | 2.34 | -0.24 | 0.19 | -0.04 | 1.282 | 0.900 | 114.92 | 14.7 |
| 12.7 | 0.77 | 0.96 | 0.74 | 0.05 | -0.09 | 0.00 | 2.41 | 2.20 | 2.30 | -0.19 | 0.11 | -0.05 | 1.278 | 0.901 | 115.98 | 14.8 |
| 12.8 | 0.74 | 0.92 | 0.70 | 0.07 | -0.07 | 0.01 | 2.34 | 2.23 | 2.26 | -0.15 | 0.03 | -0.03 | 1.264 | 0.901 | 116.95 | 14.9 |
| 12.9 | 0.75 | 0.89 | 0.69 | 0.07 | -0.02 | 0.01 | 2.27 | 2.20 | 2.17 | -0.11 | 0.00 | -0.01 | 1.250 | 0.887 | 115.91 | 14.5 |
| 13.0 | 0.75 | 0.90 | 0.74 | 0.08 | 0.00 | -0.02 | 2.24 | 2.25 | 2.13 | -0.07 | -0.02 | 0.01 | 1.253 | 0.880 | 116.00 | 14.4 |
| 13.5 | 0.87 | 0.79 | 0.71 | -0.02 | 0.16 | -0.07 | 2.07 | 2.12 | 2.03 | -0.03 | 0.10 | -0.08 | 1.226 | 0.845 | 115.68 | 13.6 |
| 14.0 | 0.90 | 0.75 | 0.77 | -0.04 | 0.11 | -0.04 | 2.18 | 2.00 | 1.82 | -0.16 | 0.28 | -0.20 | 1.216 | 0.822 | 116.63 | 12.9 |
| 14.5 | 0.65 | 0.68 | 0.79 | 0.06 | -0.18 | 0.06 | 2.04 | 2.00 | 1.78 | -0.06 | 0.35 | -0.15 | 1.178 | 0.824 | 121.10 | 13.1 |
| 15.0 | 0.64 | 0.64 | 0.78 | 0.06 | -0.24 | 0.15 | 1.83 | 1.80 | 1.63 | 0.00 | 0.17 | -0.11 | 1.133 | 0.774 | 117.69 | 12.2 |
| 15.5 | 0.85 | 0.88 | 0.98 | 0.04 | -0.20 | 0.12 | 1.69 | 1.64 | 1.57 | 0.00 | 0.10 | -0.01 | 1.178 | 0.694 | 109.02 | 10.0 |
| 16.0 | 0.84 | 0.92 | 1.16 | 0.05 | -0.25 | 0.15 | 1.74 | 1.92 | 1.73 | 0.07 | 0.07 | 0.00 | 1.228 | 0.732 | 118.74 | 11.0 |
| 16.5 | 0.84 | 0.73 | 1.10 | -0.03 | -0.22 | 0.12 | 1.87 | 2.02 | 1.88 | 0.06 | -0.02 | 0.05 | 1.226 | 0.785 | 131.21 | 12.2 |
| 17.0 | 0.71 | 0.50 | 0.91 | 0.02 | -0.30 | 0.06 | 1.92 | 2.07 | 2.03 | 0.06 | -0.13 | 0.08 | 1.192 | 0.843 | 145.22 | 13.9 |
| 17.5 | 0.57 | 0.42 | 0.67 | 0.00 | -0.20 | 0.06 | 1.84 | 1.90 | 2.05 | 0.08 | -0.24 | 0.02 | 1.130 | 0.853 | 151.27 | 14.3 |
| 18.0 | 0.58 | 0.39 | 0.52 | -0.04 | -0.01 | 0.07 | 1.84 | 1.91 | 1.95 | 0.16 | -0.21 | 0.12 | 1.109 | 0.856 | 156.14 | 14.3 |
| 18.5 | 0.34 | 0.17 | 0.38 | -0.18 | 0.01 | 0.02 | 1.78 | 1.71 | 1.89 | 0.10 | -0.27 | 0.05 | 1.029 | 0.872 | 163.53 | 15.7 |
| 19.0 | 0.33 | 0.20 | 0.30 | -0.12 | 0.12 | 0.00 | 1.71 | 1.55 | 1.74 | -0.02 | -0.21 | 0.10 | 0.992 | 0.841 | 161.92 | 15.2 |
| 19.5 | 0.27 | 0.24 | 0.26 | -0.10 | 0.13 | -0.05 | 1.70 | 1.49 | 1.75 | -0.05 | -0.09 | 0.08 | 0.981 | 0.839 | 165.80 | 15.3 |
| 20.0 | 0.04 | 0.23 | 0.09 | -0.08 | 0.12 | -0.04 | 1.61 | 1.58 | 1.59 | -0.01 | -0.04 | 0.04 | 0.926 | 0.860 | 174.25 | 16.8 |
| 20.5 | 0.08 | 0.07 | 0.04 | -0.10 | 0.14 | -0.08 | 1.54 | 1.49 | 1.57 | -0.03 | -0.01 | 0.03 | 0.894 | 0.857 | 178.07 | 17.4 |
| 21.0 | -0.02 | -0.07 | 0.04 | -0.07 | 0.07 | -0.10 | 1.48 | 1.50 | 1.51 | -0.12 | 0.01 | 0.03 | 0.860 | 0.869 | 185.04 | 18.5 |
| 21.5 | -0.26 | -0.22 | -0.22 | -0.05 | 0.01 | -0.04 | 1.38 | 1.23 | 1.46 | -0.16 | 0.05 | -0.06 | 0.756 | 0.898 | 195.65 | 22.5 |
| 22.0 | -0.26 | -0.22 | -0.33 | 0.05 | -0.01 | -0.02 | 1.06 | 1.07 | 1.10 | -0.08 | 0.01 | -0.07 | 0.648 | 0.832 | 185.49 | 24.0 |
| 22.5 | -0.16 | -0.15 | -0.23 | 0.03 | 0.00 | 0.01 | 0.90 | 0.87 | 0.89 | -0.05 | -0.02 | 0.00 | 0.600 | 0.736 | 167.88 | 22.6 |
| 23.0 | -0.06 | -0.09 | -0.08 | 0.02 | 0.01 | 0.01 | 0.79 | 0.79 | 0.76 | -0.04 | 0.00 | 0.01 | 0.592 | 0.656 | 152.96 | 20.1 |
| 23.5 | -0.03 | -0.03 | -0.02 | 0.04 | 0.01 | 0.00 | 0.76 | 0.77 | 0.77 | 0.00 | 0.00 | 0.01 | 0.608 | 0.631 | 150.37 | 18.5 |
| 24.0 | 0.02 | 0.00 | 0.00 | 0.01 | 0.03 | -0.01 | 0.73 | 0.70 | 0.72 | -0.02 | -0.01 | 0.01 | 0.600 | 0.595 | 144.65 | 17.7 |
| 24.5 | 0.01 | -0.01 | 0.01 | 0.03 | 0.00 | -0.01 | 0.65 | 0.65 | 0.68 | -0.01 | 0.01 | -0.01 | 0.575 | 0.574 | 142.41 | 18.2 |
| 25.0 | 0.05 | 0.03 | 0.03 | 0.01 | 0.01 | 0.00 | 0.60 | 0.58 | 0.62 | 0.00 | 0.00 | 0.00 | 0.564 | 0.534 | 135.30 | 17.4 |

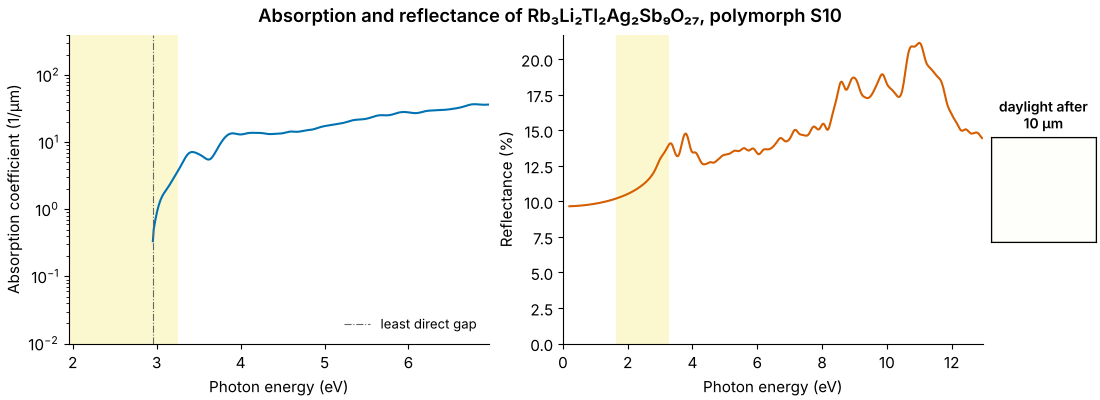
The absorption coefficient of the mean permittivity (left), and the reflectance face on as a mean over polarisations, smoothed by 0.05 eV (middle), moved up by 0.77 eV to HSE06's gap. Yellow marks the visible range. The square is the colour of daylight after 10 µm of the crystal, with no loss to reflection.

Daylight that has passed 10 µm of the crystal has the CIELAB coordinates L* 100, a* -1, b* 2, which is colourless. With no shift it has L* 69, a* 65, b* 118, which is orange. Daylight and the eye are the CIE's standards, D65 and the observer of 1931. Excitons, which are left out, absorb below the gap, and so could colour it.

These are the most prominent peaks of the mean ε₂ between bands below 13 eV, after smoothing by 0.1 eV. The shares are those of the transitions within 0.25 eV of each, by the shells on which they start and end.

| Energy (eV) | ε₂ | Largest shares |
| --- | --- | --- |
| 8.96 | 3.64 | O p → O p 22%, O p → Sb p 12% and O p → Sb s 11% |
| 10.70 | 3.62 | O p → O p 21%, O p → Sb p 14% and O p → Sb s 9% |

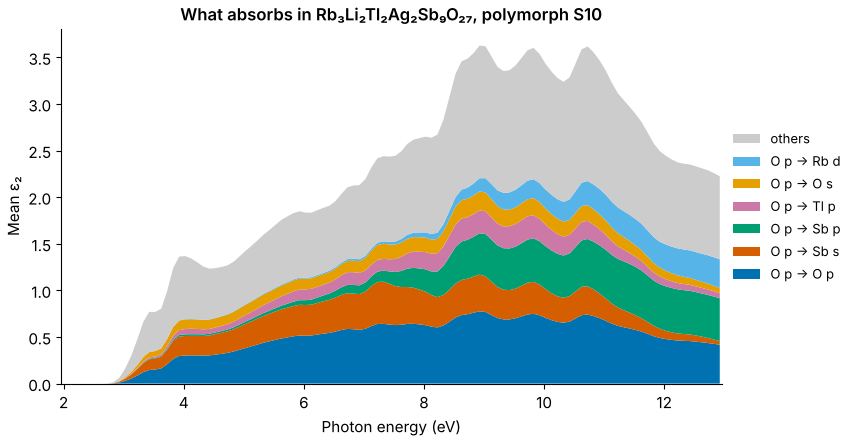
The mean ε₂, moved up by 0.77 eV to HSE06's gap, smoothed by 0.1 eV and split by the shells on which its transitions start and end. The shares are those at the coarser mesh's points, by the states' weights in the atoms' spheres.

#### Energy loss and films

A fast electron loses energy in proportion to −Im(1/ε), which peaks at a plasmon, where ε₁ passes through zero. A peak at which ε₁ stays far from zero comes from transitions between bands, and the main plasmon can lie above the range shown. Local fields, which are left out, move such peaks, and transitions above 30 eV count here only by their static part. The curve is highest near the end of its range, and isn't reliable there, since local fields can damp such a rise strongly and the calculated bands are running out.

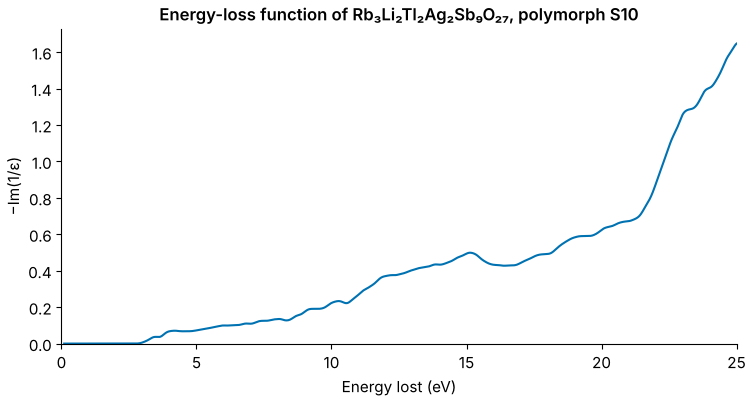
The loss function of the mean permittivity, as fast electrons would see it at small angles, moved up by 0.77 eV to HSE06's gap, smoothed by 0.1 eV.

A free-standing film of thickness d passes the share |(1 − r²) e^(iδ) / (1 − r² e^(2iδ))|² of the light, with r = (√ε − 1)/(√ε + 1) and δ = 2π √ε d/λ. The table gives it in %, for the mean permittivity.

| Wavelength (nm) | 50 nm | 200 nm | 1000 nm |
| --- | --- | --- | --- |
| 193 | 17.9 | 0.2 | 0.0 |
| 248 | 35.5 | 2.4 | 0.0 |
| 355 | 47.8 | 18.7 | 0.1 |
| 405 | 55.7 | 63.8 | 15.5 |
| 486 | 65.1 | 69.2 | 73.1 |
| 589 | 71.4 | 71.2 | 72.8 |
| 656 | 74.8 | 85.8 | 98.9 |
| 1064 | 87.7 | 77.6 | 69.7 |
| 1550 | 93.6 | 67.6 | 67.8 |
| 2500 | 97.4 | 75.9 | 67.9 |

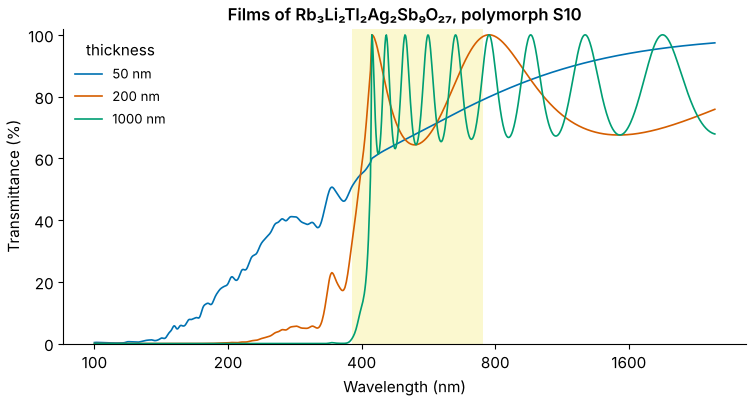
The transmittance of free-standing films of fine grains, with their interference fringes, moved up by 0.77 eV to HSE06's gap. Yellow marks the visible range.

#### Refractive index

Under the gap the principal indices are the roots of the tensor's eigenvalues, and the birefringence is the greatest less the least. The lattice's part, which lowers the index in the infrared, is left out.

| Wavelength (nm) | Least | Middle | Greatest | Mean | Birefringence |
| --- | --- | --- | --- | --- | --- |
| 486 | 1.951 | 2.024 | 2.070 | 2.015 | 0.119 |
| 589 | 1.916 | 1.970 | 2.018 | 1.968 | 0.102 |
| 656 | 1.903 | 1.953 | 2.001 | 1.953 | 0.098 |
| 1064 | 1.875 | 1.917 | 1.964 | 1.919 | 0.088 |
| 1550 | 1.867 | 1.907 | 1.953 | 1.909 | 0.086 |
| 2500 | 1.863 | 1.902 | 1.948 | 1.904 | 0.085 |
| 5000 | 1.861 | 1.899 | 1.945 | 1.902 | 0.084 |

The Abbe number is (n₅₈₉ − 1)/(n₄₈₆ − n₆₅₆) = 0.9680/0.06232 = 16. Infrared phonons and excitons, which are missing, would both lower it.

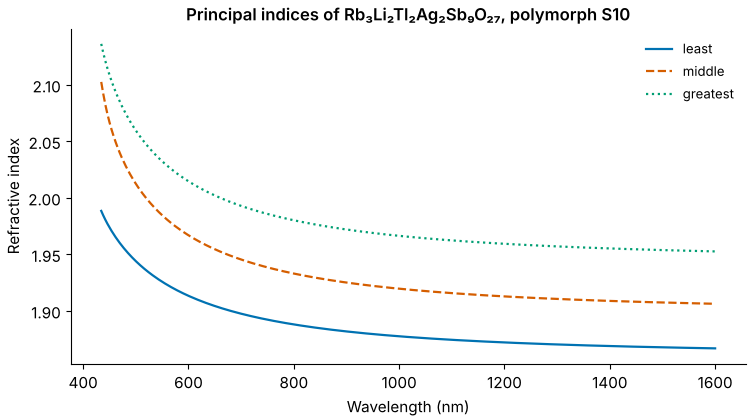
The three principal refractive indices where the crystal doesn't absorb by direct transitions, moved up by 0.77 eV to HSE06's gap. The lattice's part is left out.

Up to 2.22 eV the mean permittivity fits Sellmeier's form n² = 2.6284 + 0.9870 λ²/(λ² − 0.07226), with λ in µm, and misses by 2.2e-04 as a root mean square. From it come the group index, n − λ dn/dλ, and the dispersion of the group velocity, λ³/(2πc²) d²n/dλ². The lattice's part, which turns the dispersion negative in the infrared, is left out.

| Wavelength (nm) | Index | Group index | Dispersion (fs²/mm) |
| --- | --- | --- | --- |
| 589 | 1.969 | 2.135 | 689 |
| 656 | 1.953 | 2.076 | 533 |
| 1064 | 1.919 | 1.956 | 230 |
| 1550 | 1.909 | 1.926 | 141 |
| 2500 | 1.904 | 1.911 | 83 |

#### Excitons

The gap is indirect, so this is the exciton between the two band edges, and not the one that light makes directly. The band structure's run gave the edges' curvatures along x, y and z, as inverse masses in units of the free electron's: 0.047, 0.126, 0.226 for holes and 0.882, 1.638, 0.987 for electrons. Their means are 0.133 and 1.169, so the reduced mass is μ = 1/(0.133 + 1.169) = 0.768. With the electronic permittivity ε = 3.62, the hydrogen model binds an exciton by 13.606 eV × μ/ε² = 800 meV, at a radius of 0.529 Å × ε/μ = 2.5 Å. That radius is under 8 Å, the least at which the model is trusted here, so the number only says that the exciton is tightly bound.

#### As a solar absorber

A film of thickness d with a mirror behind it absorbs the share 1 − exp(−2αd) of each energy in the standard spectrum AM1.5G (ASTM G173, 1000 W/m²), which gives its short-circuit current J. Its dark current is taken as the emission of a perfect absorber with its gap of 2.8800 eV, without spin–orbit coupling, at 300 K: J₀ = 2πq (kT)³ (x² + 2x + 2) exp(−x)/(h³c²) = 1.43e-42 mA/cm², with q the electron's charge and x the gap over kT. So a weak edge lowers the current, and isn't allowed to raise the open-circuit voltage, V = kT ln(J/J₀ + 1)/q. The efficiency is the greatest power on the diode's curve, J × V × the fill factor, over the sunlight's. All the sunlight above the gap would give 2.6 mA/cm² and 6.1%, which is Shockley and Queisser's limit. Defects, reflection and transport are left out.

| Thickness (nm) | J (mA/cm²) | Share of the light above the gap (%) | V (V) | Fill factor | Efficiency (%) |
| --- | --- | --- | --- | --- | --- |
| 50 | 0.63 | 25 | 2.479 | 0.942 | 1.5 |
| 100 | 1.00 | 39 | 2.491 | 0.943 | 2.3 |
| 200 | 1.39 | 55 | 2.499 | 0.943 | 3.3 |
| 500 | 1.81 | 71 | 2.506 | 0.943 | 4.3 |
| 1000 | 2.00 | 78 | 2.509 | 0.943 | 4.7 |
| 2000 | 2.09 | 82 | 2.510 | 0.943 | 5.0 |
| 5000 | 2.12 | 83 | 2.510 | 0.943 | 5.0 |

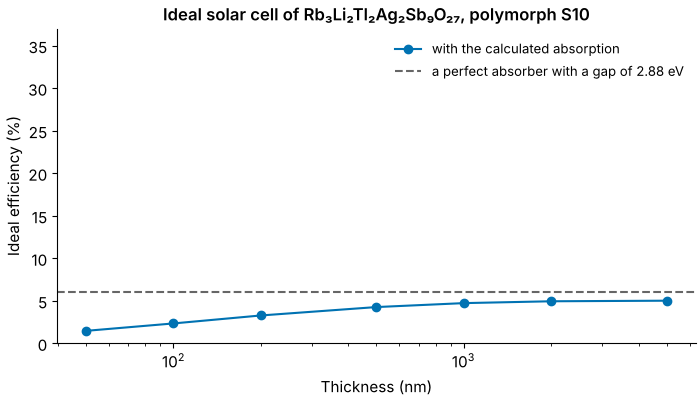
An ideal solar cell's efficiency against the film's thickness, with two passes of the light and a perfect absorber's dark current.

#### Error bars

Each value was found again from the coarser mesh's spectrum, and with the gap raised by its own error bar. Its error bar is the root of the sum of the two changes' squares. That covers the sampling of the Brillouin zone alone. The last column has each value with r²SCAN+rVV10's own gap, and so shows how much it hangs on the functional. Neither covers excitons, local fields or the lattice's motion.

|  | Finer mesh | Coarser mesh | Gap raised by its error bar | ± | With no shift |
| --- | --- | --- | --- | --- | --- |
| Mean electronic permittivity after the shift | 3.615 | 3.621 | 3.608 | 0.009 | 3.888 |
| Least principal permittivity | 3.461 | 3.462 | 3.455 | 0.006 | 3.703 |
| Greatest principal permittivity | 3.781 | 3.797 | 3.773 | 0.018 | 4.077 |
| Mean index at 589 nm | 1.9680 | 1.9702 | 1.9652 | 0.0035 | – |
| Birefringence at 589 nm without local fields | 0.1023 | 0.1065 | 0.1016 | 0.0042 | – |
| Abbe number | 15.5 | 15.4 | 15.9 | 0.4 | – |
| Energy at which absorption first reaches 1 per µm (eV) | 3.011 | 3.060 | 3.033 | 0.053 | 2.269 |
| Absorption 0.5 eV above the least direct gap (1/µm) | 7.04 | 7.01 | 7.09 | 0.06 | 5.39 |
| Absorption 1 eV above the least direct gap (1/µm) | 13.27 | 11.74 | 13.35 | 1.53 | 10.53 |
| Ideal solar efficiency of a 500 nm film (%) | 4.27 | 3.93 | 4.05 | 0.41 | 15.72 |
| Ideal solar efficiency of a 2 µm film (%) | 4.95 | 4.63 | 4.69 | 0.41 | 17.91 |
| Solar limit of a perfect absorber with the same gap (%) | 6.06 | 6.06 | 5.82 | 0.24 | 20.59 |
| Reflectance at 589 nm (%) | 10.64 | 10.67 | 10.60 | 0.05 | 12.86 |

The error bar of HSE06's gaps is the 0.0223 eV between its two meshes, and covers the mesh alone.

#### Limits

The least gap is 0.07 eV under the least direct one, and absorption between the two, which needs a phonon, is left out.

The shift rests on HSE06. Another hybrid can give another gap, which the error bars don't cover.

The exciton's radius is too small for the hydrogen model, so its binding is only a rough size.

Local fields differ between the axes, so they can change the birefringence by far more than its error bar here. A self-consistent response to a field includes them, and this spectrum doesn't.

Gaussians at a few k-points give the absorption just above the edge as separate bumps, and what they spill under the least direct gap is cut from ε₂ but kept in ε₁. So the onset and any thin film's efficiency are rough.



Further known sources of error: the limited number of empty bands.
